# Simulated properties of In3Ag3N4O16, polymorph S4

The nominal charges in In3Ag3N4O16 are In +3, Ag +1, N +5 and O -2. A structure search gave the polymorphs and their orderings their names. “The learned potential” is the interatomic potential of that search. Our DFT code, like VASP, is a plane-wave DFT code. These logs supplement a report on the compound, whose other calculations supply the inputs that aren't derived here.

S4, an ordered state, as relaxed in r²SCAN+rVV10 with no U, in fractional coordinates:
P1; a 5.967, b 10.366, c 11.890, α 114.7, β 99.2, γ 91.7
In 0.711 0.637 0.279
In 0.756 0.864 0.161
In 0.302 0.096 0.237
In 0.714 0.230 0.166
In 0.199 0.416 0.278
In 0.244 0.758 0.241
Ag 0.606 0.892 0.660
Ag 0.934 0.146 0.419
Ag 0.299 0.871 0.873
Ag 0.277 0.294 0.750
Ag 0.752 0.444 0.463
Ag 0.840 0.478 0.978
N 0.499 0.110 0.514
N 0.606 0.159 0.910
N 0.134 0.182 0.976
N 0.027 0.829 0.522
N 0.304 0.602 0.570
N 0.309 0.608 0.948
N 0.809 0.803 0.889
N 0.805 0.378 0.696
O 0.897 0.671 0.151
O 0.532 0.151 0.430
O 0.575 0.024 0.147
O 0.543 0.128 0.797
O 0.306 0.114 0.544
O 0.356 0.726 0.050
O 0.661 0.071 0.566
O 0.581 0.281 0.994
O 0.593 0.834 0.295
O 0.102 0.947 0.262
O 0.075 0.298 0.052
O 0.160 0.785 0.444
O 0.095 0.148 0.863
O 0.085 0.927 0.626
O 0.931 0.854 0.000
O 0.826 0.762 0.490
O 0.027 0.218 0.263
O 0.503 0.639 0.563
O 0.363 0.576 0.253
O 0.391 0.499 0.952
O 0.201 0.483 0.485
O 0.694 0.072 0.948
O 0.204 0.678 0.652
O 0.190 0.606 0.854
O 0.477 0.301 0.283
O 0.856 0.454 0.259
O 0.886 0.817 0.804
O 0.928 0.369 0.616
O 0.616 0.740 0.871
O 0.890 0.345 0.784
O 0.234 0.102 0.020
O 0.611 0.415 0.688
In has 5 or 6 O at 2.04–2.45 Å; Ag has 2 to 7 O at 2.16–2.88 Å (uncounted ones from 2.61); N has 3 O at 1.21–1.29 Å.
By those neighbours, the In polyhedra share corners and edges with one another and form sheets; the Ag polyhedra share corners and edges with one another and form sheets; no two N share an anion. All the bonds between cations and anions together form a three-dimensional network.

A calculation below may use another cell or other axes, or relax the structure again.

## Charges and bonding of In3Ag3N4O16 in polymorph S4

It is one ordered structure, in space group P1.

Bader's analysis divides space at the surfaces across which the electron density has no gradient, so that each nucleus has a basin. The basins were found in the density of all electrons, rebuilt from the projector-augmented waves, with the weights of Yu and Trinkle in critic2. The smooth valence density was then added up in them, since a grid can't resolve the cusps at the nuclei.

The cell has 52 atoms, and these vectors in Å, which fix the axes x, y and z and all fractional coordinates: a₁ = (5.9672, -0.0016, 0.0011); a₂ = (-0.3076, 10.3610, -0.0212); a₃ = (-1.8950, -4.9979, 10.6203). The density is that of r²SCAN+rVV10 in VASP at 600 eV, on a 3×2×2 mesh of k-points, and is tabulated on a grid of 90×150×180 points.

```
       N       E                     dE             d eps       ncg     rms          rms(c)
DAV:   1    -0.539540772611E+03   -0.53954E+03   -0.10162E+01  7368   0.240E+01    0.404E+00
DAV:   2    -0.539521215544E+03    0.19557E-01   -0.10375E+00  8256   0.993E+00    0.369E+00
DAV:   3    -0.539536982772E+03   -0.15767E-01   -0.22819E-01  8312   0.359E+00    0.283E+00
DAV:   4    -0.539543972243E+03   -0.69895E-02   -0.45161E-02  8144   0.250E+00    0.372E-01
DAV:   5    -0.539542374348E+03    0.15979E-02   -0.14450E-02  7800   0.123E+00    0.254E-01
DAV:   6    -0.539542874560E+03   -0.50021E-03   -0.51291E-03  8320   0.507E-01    0.119E-01
DAV:   7    -0.539542967303E+03   -0.92743E-04   -0.98171E-04  7688   0.253E-01    0.730E-02
DAV:   8    -0.539542987171E+03   -0.19868E-04   -0.29511E-04  5880   0.139E-01    0.532E-02
DAV:   9    -0.539543002465E+03   -0.15294E-04   -0.10147E-04  4552   0.114E-01
   1 F= -.53954300E+03 E0= -.53954300E+03  d E =-.316922E-73
```

This is critic2's table, with the atoms in order of atomic number. Volumes are in bohr³, each of 0.14818 Å³. The last column has the valence electrons in each basin, and the columns cp, ncp and mult, which label the sites, aren't used. Nor are Pop and Lap, the sums of the whole density and its Laplacian, which the cusps spoil.

```
* Integrated atomic properties
# Integrable properties 1 to 4
# Id   cp   ncp   Name  Z   mult     Volume            Pop             Lap          electrons
  1    1    1      N    7   --   3.61712804E+01  6.02681737E+00 -2.07252988E-01  4.03554475E+00
  2    2    2      N    7   --   3.42898462E+01  6.04772579E+00  3.32932434E-02  4.04972804E+00
  3    3    3      N    7   --   3.38001380E+01  6.02416435E+00  2.68123492E+00  4.02932166E+00
  4    4    4      N    7   --   3.69309594E+01  6.00272060E+00 -6.37837878E-01  4.02088297E+00
  5    5    5      N    7   --   3.76351801E+01  6.00459348E+00  7.33106067E-01  4.02350135E+00
  6    6    6      N    7   --   3.52971269E+01  6.04641705E+00  1.56320612E-02  4.03896621E+00
  7    7    7      N    7   --   3.61031197E+01  6.02736328E+00  1.83404920E-01  4.02793243E+00
  8    8    8      N    7   --   3.69220466E+01  6.02180776E+00 -2.28339190E-01  4.04362409E+00
  9    9    9      O    8   --   8.83502836E+01  9.20299358E+00 -3.03367057E-02  7.22471037E+00
  10   10   10     O    8   --   8.09319406E+01  8.63888119E+00 -3.96577702E-01  6.65547500E+00
  11   11   11     O    8   --   9.15046900E+01  9.21180689E+00 -1.43287130E-01  7.22508836E+00
  12   12   12     O    8   --   8.13234771E+01  8.51417058E+00 -2.34671731E-01  6.51776093E+00
  13   13   13     O    8   --   8.78649431E+01  8.55510727E+00 -1.59815709E-01  6.57050378E+00
  14   14   14     O    8   --   8.28554145E+01  8.84323772E+00 -3.15635474E+00  6.70257680E+00
  15   15   15     O    8   --   9.28403286E+01  8.49491383E+00  4.90136038E-01  6.52920863E+00
  16   16   16     O    8   --   8.18127945E+01  8.60983091E+00 -7.76159801E-01  6.60112582E+00
  17   17   17     O    8   --   9.94944071E+01  9.25988366E+00 -1.57850815E+00  7.23352095E+00
  18   18   18     O    8   --   9.06597241E+01  9.30083750E+00 -3.30628618E-01  7.23190961E+00
  19   19   19     O    8   --   8.44777738E+01  8.62079336E+00  4.83175356E+00  6.64773843E+00
  20   20   20     O    8   --   9.43680858E+01  8.64224124E+00 -4.89848000E-02  6.65641920E+00
  21   21   21     O    8   --   9.16376311E+01  8.49524517E+00 -7.32692648E+00  6.51133761E+00
  22   22   22     O    8   --   9.49527776E+01  8.46549126E+00  4.80304656E-01  6.48163694E+00
  23   23   23     O    8   --   8.65573756E+01  8.73473889E+00  6.65394406E-01  6.63957742E+00
  24   24   24     O    8   --   8.40476604E+01  8.64467885E+00 -5.48721432E-01  6.64018839E+00
  25   25   25     O    8   --   8.69455531E+01  9.21031276E+00  1.45766642E+00  7.24454369E+00
  26   26   26     O    8   --   8.71420683E+01  8.55413379E+00  3.69439554E-01  6.57287828E+00
  27   27   27     O    8   --   1.05479526E+02  9.22293039E+00  6.40129413E-01  7.24943133E+00
  28   28   28     O    8   --   8.96706146E+01  8.58617490E+00 -3.86735959E+00  6.56887540E+00
  29   29   29     O    8   --   9.09342074E+01  8.64370683E+00 -6.96277643E+00  6.64425620E+00
  30   30   30     O    8   --   7.93356823E+01  8.56667028E+00 -2.19236504E-01  6.59140572E+00
  31   31   31     O    8   --   9.03879819E+01  8.49260424E+00 -1.02287144E+00  6.52491328E+00
  32   32   32     O    8   --   9.28571205E+01  8.56905320E+00  2.11427470E+00  6.51278459E+00
  33   33   33     O    8   --   8.51894317E+01  9.32222986E+00 -2.53734423E-01  7.23651883E+00
  34   34   34     O    8   --   9.11414264E+01  9.24853189E+00 -5.41441259E+00  7.24225666E+00
  35   35   35     O    8   --   8.91970777E+01  8.52155812E+00 -1.89637322E-01  6.53780626E+00
  36   36   36     O    8   --   8.52787694E+01  8.54665491E+00  6.51121456E+00  6.58489032E+00
  37   37   37     O    8   --   9.14601032E+01  8.56227098E+00 -2.52739149E-01  6.58032297E+00
  38   38   38     O    8   --   8.02693353E+01  8.60240940E+00  1.05938015E+01  6.58840336E+00
  39   39   39     O    8   --   7.80782227E+01  8.62652299E+00  2.04426822E+00  6.63643618E+00
  40   40   40     O    8   --   1.04519591E+02  8.54488981E+00  2.05073967E+00  6.53814361E+00
  41   41   41     Ag   47  --   1.31942763E+02  4.46718514E+01 -9.11277857E-01  1.82134807E+01
  42   42   42     Ag   47  --   1.32224159E+02  4.49032704E+01 -6.80464340E-02  1.82937239E+01
  43   43   43     Ag   47  --   1.23254470E+02  4.49103619E+01  2.22081954E+00  1.82096338E+01
  44   44   44     Ag   47  --   1.30714649E+02  1.04785449E+02 -5.09291015E+00  1.81987590E+01
  45   45   45     Ag   47  --   1.32647826E+02  4.45545913E+01  1.58992840E+00  1.82856459E+01
  46   46   46     Ag   47  --   1.39236376E+02  4.47826521E+01  4.01001468E+00  1.82845686E+01
  47   47   47     In   49  --   8.98928073E+01  4.55488061E+01  1.15578749E+00  1.10863435E+01
  48   48   48     In   49  --   8.39084376E+01  4.57117626E+01 -7.55584086E-01  1.10600824E+01
  49   49   49     In   49  --   8.53523196E+01  4.53828693E+01 -2.12379521E+00  1.10538683E+01
  50   50   50     In   49  --   8.19572218E+01  4.53622153E+01 -1.75138830E+00  1.10408377E+01
  51   51   51     In   49  --   8.18982324E+01  4.55239285E+01 -5.35262267E-01  1.10268546E+01
  52   52   52     In   49  --   8.51394491E+01  4.54693419E+01  3.53090739E-01  1.10540528E+01
------------------------------------------------------------------------------------------------
  Sum                            4.42688443E+03  9.29864216E+02  9.60370672E-12  4.23999998E+02
```

critic2 took 9.0 s, reading the grids included, with 16 threads (AMD EPYC).

The basins hold 424.000 of the cell's 424 valence electrons, and fill 656.00 of its 656.00 Å³. An atom's charge is the valence count that the calculation gives it, less the electrons N in its basin. Its radius is that of a sphere of the basin's volume.

| Site | Atoms | Fractional position | Valence | N | Charge (e) | Volume (Å³) | Radius (Å) |
| --- | --- | --- | --- | --- | --- | --- | --- |
| In1 | 1 | 0.711 0.637 0.279 | 13 | 11.086 | +1.914 | 13.32 | 1.47 |
| In2 | 1 | 0.756 0.864 0.161 | 13 | 11.060 | +1.940 | 12.43 | 1.44 |
| In3 | 1 | 0.302 0.096 0.237 | 13 | 11.054 | +1.946 | 12.65 | 1.45 |
| In4 | 1 | 0.714 0.230 0.166 | 13 | 11.041 | +1.959 | 12.14 | 1.43 |
| In5 | 1 | 0.199 0.416 0.278 | 13 | 11.027 | +1.973 | 12.14 | 1.43 |
| In6 | 1 | 0.244 0.758 0.241 | 13 | 11.054 | +1.946 | 12.62 | 1.44 |
| Ag1 | 1 | 0.606 0.892 0.660 | 19 | 18.213 | +0.787 | 19.55 | 1.67 |
| Ag2 | 1 | 0.934 0.146 0.419 | 19 | 18.294 | +0.706 | 19.59 | 1.67 |
| Ag3 | 1 | 0.299 0.871 0.873 | 19 | 18.210 | +0.790 | 18.26 | 1.63 |
| Ag4 | 1 | 0.277 0.294 0.750 | 19 | 18.199 | +0.801 | 19.37 | 1.67 |
| Ag5 | 1 | 0.752 0.444 0.463 | 19 | 18.286 | +0.714 | 19.66 | 1.67 |
| Ag6 | 1 | 0.840 0.478 0.978 | 19 | 18.285 | +0.715 | 20.63 | 1.70 |
| N1 | 1 | 0.499 0.110 0.514 | 5 | 4.035 | +0.965 | 5.36 | 1.09 |
| N2 | 1 | 0.606 0.159 0.910 | 5 | 4.050 | +0.950 | 5.08 | 1.07 |
| N3 | 1 | 0.134 0.182 0.976 | 5 | 4.029 | +0.971 | 5.01 | 1.06 |
| N4 | 1 | 0.027 0.829 0.522 | 5 | 4.021 | +0.979 | 5.47 | 1.09 |
| N5 | 1 | 0.304 0.602 0.570 | 5 | 4.024 | +0.976 | 5.58 | 1.10 |
| N6 | 1 | 0.309 0.608 0.948 | 5 | 4.039 | +0.961 | 5.23 | 1.08 |
| N7 | 1 | 0.809 0.803 0.889 | 5 | 4.028 | +0.972 | 5.35 | 1.08 |
| N8 | 1 | 0.805 0.378 0.696 | 5 | 4.044 | +0.956 | 5.47 | 1.09 |
| O1 | 1 | 0.897 0.671 0.151 | 6 | 7.225 | -1.225 | 13.09 | 1.46 |
| O2 | 1 | 0.532 0.151 0.430 | 6 | 6.655 | -0.655 | 11.99 | 1.42 |
| O3 | 1 | 0.575 0.024 0.147 | 6 | 7.225 | -1.225 | 13.56 | 1.48 |
| O4 | 1 | 0.543 0.128 0.797 | 6 | 6.518 | -0.518 | 12.05 | 1.42 |
| O5 | 1 | 0.306 0.114 0.544 | 6 | 6.571 | -0.571 | 13.02 | 1.46 |
| O6 | 1 | 0.356 0.726 0.050 | 6 | 6.703 | -0.703 | 12.28 | 1.43 |
| O7 | 1 | 0.661 0.071 0.566 | 6 | 6.529 | -0.529 | 13.76 | 1.49 |
| O8 | 1 | 0.581 0.281 0.994 | 6 | 6.601 | -0.601 | 12.12 | 1.43 |
| O9 | 1 | 0.593 0.834 0.295 | 6 | 7.234 | -1.234 | 14.74 | 1.52 |
| O10 | 1 | 0.102 0.947 0.262 | 6 | 7.232 | -1.232 | 13.43 | 1.47 |
| O11 | 1 | 0.075 0.298 0.052 | 6 | 6.648 | -0.648 | 12.52 | 1.44 |
| O12 | 1 | 0.160 0.785 0.444 | 6 | 6.656 | -0.656 | 13.98 | 1.49 |
| O13 | 1 | 0.095 0.148 0.863 | 6 | 6.511 | -0.511 | 13.58 | 1.48 |
| O14 | 1 | 0.085 0.927 0.626 | 6 | 6.482 | -0.482 | 14.07 | 1.50 |
| O15 | 1 | 0.931 0.854 0.000 | 6 | 6.640 | -0.640 | 12.83 | 1.45 |
| O16 | 1 | 0.826 0.762 0.490 | 6 | 6.640 | -0.640 | 12.45 | 1.44 |
| O17 | 1 | 0.027 0.218 0.263 | 6 | 7.245 | -1.245 | 12.88 | 1.45 |
| O18 | 1 | 0.503 0.639 0.563 | 6 | 6.573 | -0.573 | 12.91 | 1.46 |
| O19 | 1 | 0.363 0.576 0.253 | 6 | 7.249 | -1.249 | 15.63 | 1.55 |
| O20 | 1 | 0.391 0.499 0.952 | 6 | 6.569 | -0.569 | 13.29 | 1.47 |
| O21 | 1 | 0.201 0.483 0.485 | 6 | 6.644 | -0.644 | 13.48 | 1.48 |
| O22 | 1 | 0.694 0.072 0.948 | 6 | 6.591 | -0.591 | 11.76 | 1.41 |
| O23 | 1 | 0.204 0.678 0.652 | 6 | 6.525 | -0.525 | 13.39 | 1.47 |
| O24 | 1 | 0.190 0.606 0.854 | 6 | 6.513 | -0.513 | 13.76 | 1.49 |
| O25 | 1 | 0.477 0.301 0.283 | 6 | 7.237 | -1.237 | 12.62 | 1.44 |
| O26 | 1 | 0.856 0.454 0.259 | 6 | 7.242 | -1.242 | 13.51 | 1.48 |
| O27 | 1 | 0.886 0.817 0.804 | 6 | 6.538 | -0.538 | 13.22 | 1.47 |
| O28 | 1 | 0.928 0.369 0.616 | 6 | 6.585 | -0.585 | 12.64 | 1.44 |
| O29 | 1 | 0.616 0.740 0.871 | 6 | 6.580 | -0.580 | 13.55 | 1.48 |
| O30 | 1 | 0.890 0.345 0.784 | 6 | 6.588 | -0.588 | 11.89 | 1.42 |
| O31 | 1 | 0.234 0.102 0.020 | 6 | 6.636 | -0.636 | 11.57 | 1.40 |
| O32 | 1 | 0.611 0.415 0.688 | 6 | 6.538 | -0.538 | 15.49 | 1.55 |

For an error bar the charges were found again in r²SCAN with lighter settings: 500 eV, a 2×1×1 mesh, a grid of 72×128×144 points and no rVV10.

```
* Integrated atomic properties
# Integrable properties 1 to 4
# Id   cp   ncp   Name  Z   mult     Volume            Pop             Lap          electrons
  1    1    1      N    7   --   3.60275801E+01  6.19727029E+00 -8.31450994E-01  4.01776865E+00
  2    2    2      N    7   --   3.41873805E+01  5.99712279E+00  4.60980014E-02  4.03283504E+00
  3    3    3      N    7   --   3.37009777E+01  5.96900743E+00  8.83336438E-02  4.01515384E+00
  4    4    4      N    7   --   3.68692612E+01  6.12188616E+00  8.99128680E-01  4.00788730E+00
  5    5    5      N    7   --   3.76336753E+01  6.15999676E+00  1.67556798E+00  4.01023863E+00
  6    6    6      N    7   --   3.53734003E+01  5.99647183E+00 -1.33163154E-02  4.02234434E+00
  7    7    7      N    7   --   3.59396886E+01  6.01530655E+00  4.39880389E-01  4.00952276E+00
  8    8    8      N    7   --   3.67443695E+01  6.05764413E+00 -3.58022447E-02  4.03447108E+00
  9    9    9      O    8   --   8.84010613E+01  9.20741089E+00 -1.30580234E+00  7.22792122E+00
  10   10   10     O    8   --   8.08856097E+01  8.62697489E+00  4.28414174E-01  6.65876093E+00
  11   11   11     O    8   --   9.17370974E+01  9.21338769E+00  7.38263780E-01  7.22793764E+00
  12   12   12     O    8   --   8.13832373E+01  8.51031976E+00 -6.40683569E-02  6.52491511E+00
  13   13   13     O    8   --   8.78357355E+01  8.55650057E+00  2.18804051E-02  6.57752130E+00
  14   14   14     O    8   --   8.27620012E+01  8.68297827E+00 -4.52069407E-01  6.70408192E+00
  15   15   15     O    8   --   9.30233080E+01  8.46984630E+00 -2.28803290E+00  6.53657031E+00
  16   16   16     O    8   --   8.19601576E+01  8.76205328E+00  1.67918113E+00  6.60552612E+00
  17   17   17     O    8   --   9.96012426E+01  9.17645876E+00 -1.98695415E-01  7.23559230E+00
  18   18   18     O    8   --   9.08123659E+01  9.20400587E+00 -8.10791913E-03  7.23562365E+00
  19   19   19     O    8   --   8.44625337E+01  8.58465876E+00 -3.38212195E-01  6.64901428E+00
  20   20   20     O    8   --   9.43659891E+01  8.57882659E+00 -8.19502471E-02  6.65673225E+00
  21   21   21     O    8   --   9.16594645E+01  8.57776245E+00 -4.02010473E-02  6.51817911E+00
  22   22   22     O    8   --   9.51928205E+01  8.50625505E+00 -3.19021005E-02  6.49102982E+00
  23   23   23     O    8   --   8.64922370E+01  8.77462796E+00  4.88764873E-01  6.64221224E+00
  24   24   24     O    8   --   8.40784523E+01  8.55920496E+00 -4.59719588E+00  6.64465730E+00
  25   25   25     O    8   --   8.70105800E+01  9.50713053E+00  1.87644743E+00  7.24868496E+00
  26   26   26     O    8   --   8.72745585E+01  8.61760872E+00 -4.34157323E-01  6.57878851E+00
  27   27   27     O    8   --   1.05514367E+02  9.22663310E+00  2.81051480E+00  7.25196185E+00
  28   28   28     O    8   --   8.97714661E+01  8.80304665E+00 -6.11733480E-01  6.57461042E+00
  29   29   29     O    8   --   9.09061568E+01  8.61492569E+00 -1.42423852E+00  6.64711257E+00
  30   30   30     O    8   --   7.94091513E+01  8.58265757E+00  5.14235076E-01  6.59725392E+00
  31   31   31     O    8   --   9.03423288E+01  8.54309111E+00 -6.59309266E-01  6.53042928E+00
  32   32   32     O    8   --   9.31654573E+01  8.47496317E+00  1.17174451E+00  6.52327184E+00
  33   33   33     O    8   --   8.51475748E+01  9.17782763E+00 -2.97417060E-01  7.23954700E+00
  34   34   34     O    8   --   9.13532779E+01  9.20434800E+00 -5.88980017E+00  7.24660178E+00
  35   35   35     O    8   --   8.90267309E+01  8.54801389E+00 -8.58164258E-01  6.54726465E+00
  36   36   36     O    8   --   8.52243993E+01  8.57055423E+00  3.64210533E-01  6.58402124E+00
  37   37   37     O    8   --   9.15675584E+01  8.51229744E+00 -5.84221759E-01  6.58614857E+00
  38   38   38     O    8   --   8.02129488E+01  8.77115680E+00  1.27549602E+00  6.59403387E+00
  39   39   39     O    8   --   7.80987880E+01  8.80560040E+00  5.69017141E+00  6.64119390E+00
  40   40   40     O    8   --   1.04758699E+02  8.82527458E+00  3.17772621E-01  6.54452424E+00
  41   41   41     Ag   47  --   1.31669889E+02  4.46172602E+01  2.63572226E+00  1.82099731E+01
  42   42   42     Ag   47  --   1.32045019E+02  4.43589434E+01 -3.17811003E+00  1.82909154E+01
  43   43   43     Ag   47  --   1.23257742E+02  4.37655057E+01 -1.47924573E-01  1.82082306E+01
  44   44   44     Ag   47  --   1.30661979E+02  4.51410777E+01 -1.16749545E+00  1.81980221E+01
  45   45   45     Ag   47  --   1.32461045E+02  4.56610213E+01  1.05024932E+01  1.82823547E+01
  46   46   46     Ag   47  --   1.38978668E+02  4.41533986E+01  3.06183368E+00  1.82802088E+01
  47   47   47     In   49  --   8.98261162E+01  4.53990686E+01  7.15764947E-01  1.10833752E+01
  48   48   48     In   49  --   8.39124564E+01  4.44947126E+01 -5.69513329E-02  1.10577733E+01
  49   49   49     In   49  --   8.53219909E+01  4.58476897E+01 -5.62091037E+00  1.10514187E+01
  50   50   50     In   49  --   8.18914591E+01  4.46999983E+01 -2.04558280E+00  1.10386461E+01
  51   51   51     In   49  --   8.19195141E+01  4.52900121E+01  2.20730922E+00  1.10252462E+01
  52   52   52     In   49  --   8.50248583E+01  4.47464315E+01 -6.38640499E+00  1.10518919E+01
------------------------------------------------------------------------------------------------
  Sum                            4.42688443E+03  8.67466227E+02  9.66338121E-13  4.24000002E+02
```

critic2 took 4.3 s, reading the grids included, with 16 threads (AMD EPYC).

Then they were found with those settings in the hybrid HSE06.

```
       N       E                     dE             d eps       ncg     rms          rms(c)
DAV:   1    -0.349767632071E+03   -0.34977E+03   -0.46700E+00  1712   0.171E+01    0.186E+00
DAV:   2    -0.349863107483E+03   -0.95475E-01   -0.65840E-01  1848   0.529E+00    0.131E+00
DAV:   3    -0.349861277837E+03    0.18296E-02   -0.11186E-01  1712   0.224E+00    0.924E-01
DAV:   4    -0.349859818285E+03    0.14596E-02   -0.32941E-02  1544   0.151E+00    0.627E-01
DAV:   5    -0.349859526447E+03    0.29184E-03   -0.12702E-02  1216   0.859E-01    0.478E-01
DAV:   6    -0.349858967913E+03    0.55853E-03   -0.16714E-03   608   0.744E-01    0.347E-01
DAV:   7    -0.349858644162E+03    0.32375E-03   -0.14366E-03   624   0.589E-01    0.272E-01
DAV:   8    -0.349858486634E+03    0.15753E-03   -0.10603E-03   608   0.591E-01    0.197E-01
DAV:   9    -0.349858429833E+03    0.56801E-04   -0.95222E-04   584   0.509E-01    0.156E-01
DAV:  10    -0.349858424593E+03    0.52398E-05   -0.80792E-04   560   0.520E-01    0.112E-01
DAV:  11    -0.349858446991E+03   -0.22398E-04   -0.74859E-04   536   0.458E-01    0.925E-02
DAV:  12    -0.349858480472E+03   -0.33481E-04   -0.63327E-04   536   0.461E-01    0.651E-02
DAV:  13    -0.349858519348E+03   -0.38876E-04   -0.58509E-04   512   0.405E-01    0.580E-02
DAV:  14    -0.349858556908E+03   -0.37561E-04   -0.48720E-04   512   0.413E-01
   1 F= -.34985856E+03 E0= -.34985856E+03  d E =-.287620E-54
```

```
* Integrated atomic properties
# Integrable properties 1 to 4
# Id   cp   ncp   Name  Z   mult     Volume            Pop             Lap          electrons
  1    1    1      N    7   --   3.57429168E+01  6.18374843E+00 -8.33179544E-01  4.00439436E+00
  2    2    2      N    7   --   3.39151100E+01  5.98342522E+00  4.75324026E-02  4.01921524E+00
  3    3    3      N    7   --   3.34414630E+01  5.95701029E+00  9.26277470E-02  4.00315020E+00
  4    4    4      N    7   --   3.65959862E+01  6.10907607E+00  1.00673672E+00  3.99521306E+00
  5    5    5      N    7   --   3.72922977E+01  6.14684484E+00  1.72603299E+00  3.99718809E+00
  6    6    6      N    7   --   3.51265715E+01  5.98398363E+00 -2.82227690E-02  4.00987034E+00
  7    7    7      N    7   --   3.56328259E+01  6.00288611E+00  3.46663098E-01  3.99718237E+00
  8    8    8      N    7   --   3.64273939E+01  6.04450297E+00 -3.87091194E-02  4.02139592E+00
  9    9    9      O    8   --   8.88004992E+01  9.22116172E+00 -1.08871406E+00  7.24102262E+00
  10   10   10     O    8   --   8.12553574E+01  8.63463166E+00  4.17989859E-01  6.66635778E+00
  11   11   11     O    8   --   9.21734975E+01  9.22822298E+00  7.66610372E-01  7.24219697E+00
  12   12   12     O    8   --   8.16782014E+01  8.51447532E+00 -7.54204394E-02  6.52913831E+00
  13   13   13     O    8   --   8.81778252E+01  8.56193311E+00 -1.70818271E-01  6.58302683E+00
  14   14   14     O    8   --   8.31258765E+01  8.69109326E+00 -2.38361707E-01  6.71214791E+00
  15   15   15     O    8   --   9.33718676E+01  8.47319711E+00 -2.32418134E+00  6.54001043E+00
  16   16   16     O    8   --   8.23356073E+01  8.76855112E+00  1.64683572E+00  6.61215844E+00
  17   17   17     O    8   --   9.99996067E+01  9.19123952E+00 -2.28873620E-01  7.24981389E+00
  18   18   18     O    8   --   9.11259655E+01  9.21665913E+00 -4.75315563E-02  7.24772387E+00
  19   19   19     O    8   --   8.48096666E+01  8.59203769E+00 -2.26026608E-01  6.65632260E+00
  20   20   20     O    8   --   9.48665004E+01  8.58631116E+00 -1.80615666E-01  6.66435151E+00
  21   21   21     O    8   --   9.19852659E+01  8.58119294E+00 -9.40852878E-02  6.52169651E+00
  22   22   22     O    8   --   9.57477096E+01  8.51064925E+00  3.69691856E-02  6.49566294E+00
  23   23   23     O    8   --   8.68918146E+01  8.78216775E+00  9.10683873E-02  6.64985457E+00
  24   24   24     O    8   --   8.45145258E+01  8.56850273E+00 -4.38317710E+00  6.65396188E+00
  25   25   25     O    8   --   8.74008090E+01  9.52058174E+00  1.80635552E+00  7.26166978E+00
  26   26   26     O    8   --   8.76541926E+01  8.62498655E+00 -4.49174327E-01  6.58612178E+00
  27   27   27     O    8   --   1.05866680E+02  9.23728134E+00  2.67836737E+00  7.26218162E+00
  28   28   28     O    8   --   9.02932666E+01  8.80879847E+00 -5.67266393E-01  6.58047650E+00
  29   29   29     O    8   --   9.14849278E+01  8.62396926E+00 -8.77443902E-01  6.65612918E+00
  30   30   30     O    8   --   7.96923454E+01  8.58917484E+00  3.27770996E-01  6.60382038E+00
  31   31   31     O    8   --   9.06723949E+01  8.54836533E+00 -6.97969879E-01  6.53572892E+00
  32   32   32     O    8   --   9.34064712E+01  8.47823401E+00  1.23900534E+00  6.52656038E+00
  33   33   33     O    8   --   8.54586780E+01  9.19059306E+00 -3.18476347E-01  7.25165191E+00
  34   34   34     O    8   --   9.17451771E+01  9.21826572E+00 -6.51801810E+00  7.25992994E+00
  35   35   35     O    8   --   8.93777401E+01  8.55261041E+00 -9.33824379E-01  6.55193114E+00
  36   36   36     O    8   --   8.55823774E+01  8.57851787E+00  5.12446743E-02  6.59189253E+00
  37   37   37     O    8   --   9.19422378E+01  8.51720019E+00 -4.63851780E-01  6.59112253E+00
  38   38   38     O    8   --   8.04730459E+01  8.77814297E+00  1.32354805E+00  6.60098541E+00
  39   39   39     O    8   --   7.83767277E+01  8.81310944E+00  5.90060015E+00  6.64868216E+00
  40   40   40     O    8   --   1.05206590E+02  8.82900569E+00  3.44281556E-01  6.54847348E+00
  41   41   41     Ag   47  --   1.30642257E+02  4.46077392E+01  3.08799228E+00  1.82012288E+01
  42   42   42     Ag   47  --   1.31022691E+02  4.43457169E+01 -3.27026750E+00  1.82780203E+01
  43   43   43     Ag   47  --   1.22477015E+02  4.37592670E+01 -3.72856026E-01  1.82025817E+01
  44   44   44     Ag   47  --   1.29732408E+02  4.51375408E+01 -1.21991747E+00  1.81948058E+01
  45   45   45     Ag   47  --   1.31313786E+02  4.56475426E+01  1.05568761E+01  1.82690341E+01
  46   46   46     Ag   47  --   1.37838176E+02  4.41479825E+01  3.45270933E+00  1.82751799E+01
  47   47   47     In   49  --   8.90889189E+01  4.53807639E+01  7.57547085E-01  1.10651937E+01
  48   48   48     In   49  --   8.33315866E+01  4.44772327E+01 -1.25395355E-01  1.10404680E+01
  49   49   49     In   49  --   8.46931409E+01  4.58307609E+01 -5.77273352E+00  1.10346385E+01
  50   50   50     In   49  --   8.12577342E+01  4.46815154E+01 -2.06611777E+00  1.10203409E+01
  51   51   51     In   49  --   8.14002759E+01  4.52760013E+01  2.16672333E+00  1.10112554E+01
  52   52   52     In   49  --   8.44184235E+01  4.47313092E+01 -6.26085837E+00  1.10368408E+01
------------------------------------------------------------------------------------------------
  Sum                            4.42688443E+03  8.67465713E+02  3.26672023E-12  4.24000002E+02
```

The error bar is the root of the sum of the squares of the two changes in each element's mean. It covers the settings and the choice between these two functionals, and not the choice of how to divide space.

| Element | First run (e) | Lighter settings (e) | HSE06 (e) | ± |
| --- | --- | --- | --- | --- |
| In | +1.946 | +1.949 | +1.965 | 0.017 |
| Ag | +0.752 | +0.755 | +0.763 | 0.009 |
| N | +0.966 | +0.981 | +0.994 | 0.020 |
| O | -0.748 | -0.752 | -0.760 | 0.009 |

Hirshfeld's rule divides space otherwise. It shares the density at each point among the atoms in proportion to their free, neutral densities, and usually gives smaller charges. Here it was applied to the smooth valence density of the first run.

```
* Integrated atomic properties
# Integrable properties 1 to 4
# Id   cp   ncp   Name  Z   mult     Volume            Pop             Lap          electrons
  1    1    1      N    7   --   5.55340971E+01  6.72125775E+00  2.08085712E+00  4.73579095E+00
  2    2    2      N    7   --   5.12930447E+01  6.73404987E+00  2.05145926E+00  4.74145387E+00
  3    3    3      N    7   --   5.33924725E+01  6.73137308E+00  2.10564868E+00  4.74237348E+00
  4    4    4      N    7   --   5.69900159E+01  6.70752213E+00  2.08855329E+00  4.73141364E+00
  5    5    5      N    7   --   5.95163598E+01  6.70892059E+00  2.10251564E+00  4.73362483E+00
  6    6    6      N    7   --   5.48602082E+01  6.74361092E+00  2.09861170E+00  4.74196864E+00
  7    7    7      N    7   --   5.71890381E+01  6.73462360E+00  2.12109945E+00  4.74099781E+00
  8    8    8      N    7   --   5.77823096E+01  6.72072407E+00  2.12086919E+00  4.74837354E+00
  9    9    9      O    8   --   5.51968743E+01  8.34661380E+00 -2.15163978E+00  6.35972695E+00
  10   10   10     O    8   --   6.09391030E+01  8.15131270E+00 -1.59026942E+00  6.16472519E+00
  11   11   11     O    8   --   5.78575160E+01  8.37754673E+00 -2.10382108E+00  6.38012015E+00
  12   12   12     O    8   --   6.67031079E+01  8.12922269E+00 -1.23291878E+00  6.13075631E+00
  13   13   13     O    8   --   6.89538633E+01  8.15708856E+00 -1.29912194E+00  6.17063777E+00
  14   14   14     O    8   --   6.06995009E+01  8.32872829E+00 -1.71581742E+00  6.18468594E+00
  15   15   15     O    8   --   7.47572633E+01  8.13111629E+00 -1.18407608E+00  6.16334495E+00
  16   16   16     O    8   --   6.39034782E+01  8.16297891E+00 -1.47670592E+00  6.15129029E+00
  17   17   17     O    8   --   6.24961267E+01  8.43674863E+00 -2.06519207E+00  6.40057045E+00
  18   18   18     O    8   --   5.66601294E+01  8.45036971E+00 -2.15939030E+00  6.37122493E+00
  19   19   19     O    8   --   6.35012560E+01  8.14538075E+00 -1.57619790E+00  6.16944738E+00
  20   20   20     O    8   --   6.84424696E+01  8.17074296E+00 -1.54955002E+00  6.18206538E+00
  21   21   21     O    8   --   7.52244861E+01  8.14939878E+00 -1.10456962E+00  6.16318848E+00
  22   22   22     O    8   --   7.87095116E+01  8.13239751E+00 -1.06584368E+00  6.14614973E+00
  23   23   23     O    8   --   6.53015343E+01  8.26689395E+00 -1.53048548E+00  6.16831799E+00
  24   24   24     O    8   --   6.38313539E+01  8.16825970E+00 -1.53884968E+00  6.16033703E+00
  25   25   25     O    8   --   5.45447254E+01  8.35031978E+00 -2.16858119E+00  6.37453061E+00
  26   26   26     O    8   --   6.88241668E+01  8.14738106E+00 -1.32259382E+00  6.16433701E+00
  27   27   27     O    8   --   6.18837058E+01  8.36926747E+00 -2.13126185E+00  6.38393793E+00
  28   28   28     O    8   --   6.99010710E+01  8.18689433E+00 -1.30422302E+00  6.16776254E+00
  29   29   29     O    8   --   6.80627179E+01  8.17170902E+00 -1.53425206E+00  6.16873269E+00
  30   30   30     O    8   --   6.32045440E+01  8.13650734E+00 -1.42196089E+00  6.15832754E+00
  31   31   31     O    8   --   7.37223566E+01  8.13113906E+00 -1.15429443E+00  6.16124567E+00
  32   32   32     O    8   --   7.64554672E+01  8.22205542E+00 -1.13323084E+00  6.16357785E+00
  33   33   33     O    8   --   5.40755916E+01  8.46490712E+00 -2.17105728E+00  6.36883037E+00
  34   34   34     O    8   --   5.65243704E+01  8.39571114E+00 -2.15907027E+00  6.37890170E+00
  35   35   35     O    8   --   7.19978377E+01  8.14532707E+00 -1.21135163E+00  6.15958106E+00
  36   36   36     O    8   --   6.74652516E+01  8.13565857E+00 -1.31716286E+00  6.17223990E+00
  37   37   37     O    8   --   7.24780010E+01  8.16868501E+00 -1.25988914E+00  6.18469327E+00
  38   38   38     O    8   --   6.50140181E+01  8.19277477E+00 -1.28549358E+00  6.17711710E+00
  39   39   39     O    8   --   5.98368923E+01  8.16125878E+00 -1.54840669E+00  6.16886219E+00
  40   40   40     O    8   --   8.30355010E+01  8.19021342E+00 -1.15080677E+00  6.18136744E+00
  41   41   41     Ag   47  --   1.67706826E+02  4.51465814E+01  1.74419774E+00  1.86876617E+01
  42   42   42     Ag   47  --   1.55810489E+02  4.52906656E+01  1.19457781E+00  1.86788245E+01
  43   43   43     Ag   47  --   1.54679034E+02  4.53967399E+01  1.74126699E+00  1.86952678E+01
  44   44   44     Ag   47  --   1.68687201E+02  1.05280688E+02  1.77064286E+00  1.86934731E+01
  45   45   45     Ag   47  --   1.60427726E+02  4.49593087E+01  1.29876073E+00  1.86884832E+01
  46   46   46     Ag   47  --   1.64545627E+02  4.52144071E+01  1.37402735E+00  1.87151944E+01
  47   47   47     In   49  --   1.57302290E+02  4.69304183E+01  3.76724684E+00  1.24849291E+01
  48   48   48     In   49  --   1.48186940E+02  4.71282834E+01  3.96271577E+00  1.24931034E+01
  49   49   49     In   49  --   1.47012620E+02  4.67926107E+01  3.94854992E+00  1.24810554E+01
  50   50   50     In   49  --   1.41482972E+02  4.67950576E+01  4.07974244E+00  1.24907830E+01
  51   51   51     In   49  --   1.49939217E+02  4.69741662E+01  4.06237112E+00  1.24948983E+01
  52   52   52     In   49  --   1.54342147E+02  4.68785975E+01  3.90437158E+00  1.24796933E+01
------------------------------------------------------------------------------------------------
  Sum                            4.42688443E+03  9.29864216E+02  5.93319172E-10  4.23999998E+02
```

critic2 took 20.2 s, reading the grids included, with 16 threads (AMD EPYC).

| Element | Valence | Mean N | Hirshfeld charge (e) | Bader charge (e) |
| --- | --- | --- | --- | --- |
| In | 13 | 12.487 | +0.513 | +1.946 |
| Ag | 19 | 18.693 | +0.307 | +0.752 |
| N | 5 | 4.740 | +0.260 | +0.966 |
| O | 6 | 6.219 | -0.219 | -0.748 |

The nominal charges are oxidation states that were assumed with the composition, and not calculated, so they need not be this structure's. Against them the mean Bader charges are In +1.95 for +3 (65%), Ag +0.75 for +1 (75%), N +0.97 for +5 (19%) and O -0.75 for -2 (37%).

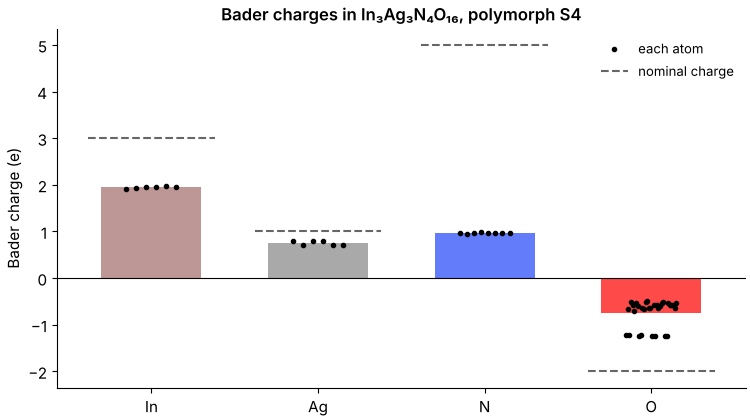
The Bader charge of each atom (dots) and each element's mean (bars), with the assumed nominal charges (dashed).

Neighbours are pairs with no third atom in the sphere that they span, and within 1.2 times either atom's nearest distance, with each distance scaled by the two covalent radii. A contact with under a fifth of the density of the densest one between the same elements is left out, as is one whose line dips twice. Along each pair's straight line the density of all electrons was interpolated, and its least value found. That lies close to the bond critical point of an unbent bond. It is low where closed shells touch, and higher where electrons are shared. Its place divides the distance into two radii.

| Pair | Distance (Å) | In the cell | Least density (e/Å³) | First radius (Å) | Second radius (Å) |
| --- | --- | --- | --- | --- | --- |
| N4–O14 | 1.214 | 1 | 3.606 | 0.57 | 0.64 |
| N3–O13 | 1.220 | 1 | 3.552 | 0.57 | 0.65 |
| N6–O24 | 1.225 | 1 | 3.503 | 0.58 | 0.65 |
| N5–O23 | 1.226 | 1 | 3.491 | 0.58 | 0.65 |
| N1–O7 | 1.234 | 1 | 3.426 | 0.58 | 0.65 |
| N8–O32 | 1.234 | 1 | 3.426 | 0.58 | 0.65 |
| N2–O4 | 1.235 | 1 | 3.421 | 0.58 | 0.65 |
| N7–O27 | 1.240 | 1 | 3.384 | 0.58 | 0.66 |
| N7–O29 | 1.244 | 1 | 3.350 | 0.58 | 0.66 |
| N1–O5 | 1.250 | 1 | 3.292 | 0.59 | 0.66 |
| N6–O20 | 1.250 | 1 | 3.299 | 0.59 | 0.66 |
| N5–O18 | 1.256 | 1 | 3.249 | 0.59 | 0.67 |
| N2–O22 | 1.258 | 1 | 3.243 | 0.59 | 0.67 |
| N4–O12 | 1.264 | 1 | 3.178 | 0.59 | 0.67 |
| N8–O28 | 1.265 | 1 | 3.181 | 0.59 | 0.67 |
| N2–O8 | 1.270 | 1 | 3.146 | 0.61 | 0.66 |
| N3–O31 | 1.271 | 1 | 3.129 | 0.60 | 0.67 |
| N3–O11 | 1.272 | 1 | 3.124 | 0.60 | 0.67 |
| N8–O30 | 1.272 | 1 | 3.127 | 0.60 | 0.67 |
| N7–O15 | 1.277 | 1 | 3.087 | 0.60 | 0.68 |
| N5–O21 | 1.282 | 1 | 3.052 | 0.62 | 0.67 |
| N1–O2 | 1.283 | 1 | 3.037 | 0.60 | 0.68 |
| N4–O16 | 1.289 | 1 | 2.999 | 0.61 | 0.68 |
| N6–O6 | 1.292 | 1 | 2.970 | 0.62 | 0.67 |
| In1–O26 | 2.040 | 1 | 0.689 | 1.06 | 0.98 |
| In5–O19 | 2.052 | 1 | 0.665 | 1.07 | 0.98 |
| In2–O3 | 2.054 | 1 | 0.668 | 1.07 | 0.99 |
| In4–O17 | 2.065 | 1 | 0.647 | 1.07 | 0.99 |
| In4–O25 | 2.072 | 1 | 0.640 | 1.08 | 0.99 |
| In3–O10 | 2.075 | 1 | 0.640 | 1.08 | 1.00 |
| In3–O3 | 2.078 | 1 | 0.638 | 1.08 | 1.00 |
| In6–O19 | 2.082 | 1 | 0.631 | 1.08 | 1.00 |
| In5–O25 | 2.083 | 1 | 0.625 | 1.08 | 1.00 |
| In1–O19 | 2.084 | 1 | 0.620 | 1.08 | 1.00 |
| In3–O17 | 2.086 | 1 | 0.619 | 1.08 | 1.00 |
| In6–O10 | 2.092 | 1 | 0.620 | 1.09 | 1.00 |
| In5–O26 | 2.093 | 1 | 0.612 | 1.09 | 1.00 |
| In6–O9 | 2.105 | 1 | 0.606 | 1.07 | 1.03 |
| In2–O9 | 2.111 | 1 | 0.594 | 1.08 | 1.03 |
| In1–O9 | 2.130 | 1 | 0.581 | 1.09 | 1.04 |
| In6–O1 | 2.146 | 1 | 0.547 | 1.09 | 1.05 |
| In3–O25 | 2.154 | 1 | 0.541 | 1.10 | 1.06 |
| In1–O1 | 2.157 | 1 | 0.531 | 1.10 | 1.06 |
| In2–O1 | 2.158 | 1 | 0.537 | 1.10 | 1.06 |
| In2–O10 | 2.165 | 1 | 0.518 | 1.10 | 1.06 |
| In4–O3 | 2.170 | 1 | 0.514 | 1.11 | 1.06 |
| In4–O26 | 2.191 | 1 | 0.486 | 1.12 | 1.07 |
| In5–O17 | 2.197 | 1 | 0.491 | 1.12 | 1.08 |
| In1–O16 | 2.262 | 1 | 0.404 | 1.15 | 1.11 |
| In5–O21 | 2.265 | 1 | 0.386 | 1.16 | 1.11 |
| In2–O15 | 2.288 | 1 | 0.382 | 1.17 | 1.12 |
| In3–O2 | 2.309 | 1 | 0.338 | 1.18 | 1.13 |
| In4–O8 | 2.356 | 1 | 0.335 | 1.20 | 1.15 |
| In6–O6 | 2.361 | 1 | 0.304 | 1.20 | 1.16 |
| In4–O22 | 2.403 | 1 | 0.298 | 1.23 | 1.18 |
| In5–O11 | 2.413 | 1 | 0.271 | 1.23 | 1.18 |
| In6–O12 | 2.452 | 1 | 0.222 | 1.28 | 1.18 |
| Ag6–O1 | 2.155 | 1 | 0.516 | 1.12 | 1.03 |
| Ag6–O30 | 2.209 | 1 | 0.439 | 1.15 | 1.06 |
| Ag5–O25 | 2.353 | 1 | 0.333 | 1.22 | 1.13 |
| Ag3–O29 | 2.358 | 1 | 0.305 | 1.25 | 1.11 |
| Ag5–O28 | 2.374 | 1 | 0.308 | 1.23 | 1.14 |
| Ag1–O4 | 2.385 | 1 | 0.294 | 1.24 | 1.14 |
| Ag3–O31 | 2.393 | 1 | 0.292 | 1.24 | 1.15 |
| Ag1–O18 | 2.400 | 1 | 0.287 | 1.25 | 1.15 |
| Ag2–O17 | 2.403 | 1 | 0.302 | 1.25 | 1.15 |
| Ag4–O5 | 2.418 | 1 | 0.271 | 1.28 | 1.14 |
| Ag2–O2 | 2.423 | 1 | 0.279 | 1.26 | 1.16 |
| Ag4–O20 | 2.424 | 1 | 0.280 | 1.26 | 1.16 |
| Ag3–O27 | 2.437 | 1 | 0.269 | 1.27 | 1.17 |
| Ag4–O30 | 2.445 | 1 | 0.265 | 1.27 | 1.17 |
| Ag2–O10 | 2.495 | 1 | 0.248 | 1.30 | 1.20 |
| Ag3–O23 | 2.508 | 1 | 0.209 | 1.33 | 1.18 |
| Ag1–O16 | 2.509 | 1 | 0.227 | 1.30 | 1.20 |
| Ag2–O28 | 2.526 | 1 | 0.212 | 1.34 | 1.19 |
| Ag5–O18 | 2.540 | 1 | 0.210 | 1.32 | 1.22 |
| Ag4–O4 | 2.543 | 1 | 0.208 | 1.32 | 1.22 |
| Ag1–O7 | 2.564 | 1 | 0.195 | 1.33 | 1.23 |
| Ag1–O27 | 2.574 | 1 | 0.193 | 1.34 | 1.24 |
| Ag2–O5 | 2.576 | 1 | 0.191 | 1.34 | 1.24 |
| Ag5–O26 | 2.643 | 1 | 0.189 | 1.37 | 1.27 |
| Ag5–O21 | 2.654 | 1 | 0.166 | 1.38 | 1.27 |
| Ag4–O32 | 2.682 | 1 | 0.154 | 1.42 | 1.26 |
| Ag4–O13 | 2.704 | 1 | 0.139 | 1.43 | 1.27 |
| Ag3–O24 | 2.708 | 1 | 0.147 | 1.41 | 1.30 |
| Ag4–O28 | 2.750 | 1 | 0.140 | 1.43 | 1.32 |
| In2–Ag2 | 3.221 | 1 | 0.096 | 1.58 | 1.64 |
| Ag2–Ag5 | 3.166 | 1 | 0.104 | 1.58 | 1.58 |
| Ag1–Ag3 | 3.425 | 1 | 0.063 | 1.71 | 1.71 |

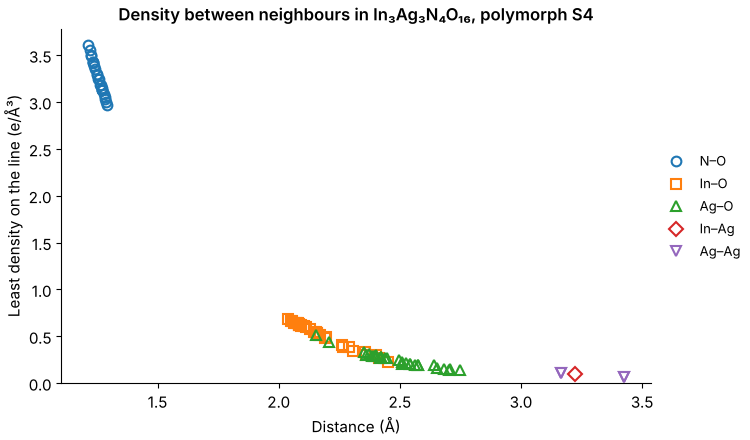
The least electron density on the straight line between each pair of neighbours, against their distance.

This is the density in e/Å³ along the densest contact of each pair of elements, against the share of the way from the first atom to the second.

| Share | N–O, 1.21 Å | In–O, 2.04 Å | Ag–O, 2.16 Å | In–Ag, 3.22 Å | Ag–Ag, 3.17 Å |
| --- | --- | --- | --- | --- | --- |
| 0.15 | 16 | 31.3 | 24.8 | 13.5 | 12.5 |
| 0.20 | 6.62 | 20.1 | 15.4 | 4.62 | 5.21 |
| 0.25 | 4.63 | 11.7 | 9.16 | 1.51 | 1.95 |
| 0.30 | 4.11 | 5.84 | 4.7 | 0.558 | 0.783 |
| 0.35 | 3.86 | 2.82 | 2.32 | 0.252 | 0.352 |
| 0.40 | 3.7 | 1.46 | 1.2 | 0.143 | 0.187 |
| 0.45 | 3.62 | 0.886 | 0.709 | 0.104 | 0.121 |
| 0.50 | 3.62 | 0.701 | 0.532 | 0.0963 | 0.104 |
| 0.55 | 3.75 | 0.723 | 0.537 | 0.116 | 0.124 |
| 0.60 | 3.98 | 0.907 | 0.685 | 0.179 | 0.193 |
| 0.65 | 4.34 | 1.28 | 1.01 | 0.331 | 0.363 |
| 0.70 | 4.8 | 1.91 | 1.59 | 0.728 | 0.798 |
| 0.75 | 5.43 | 2.89 | 2.54 | 1.81 | 1.97 |
| 0.80 | 6.95 | 4.31 | 4.02 | 4.88 | 5.21 |
| 0.85 | 14.8 | 6.13 | 6 | 12.1 | 12.5 |

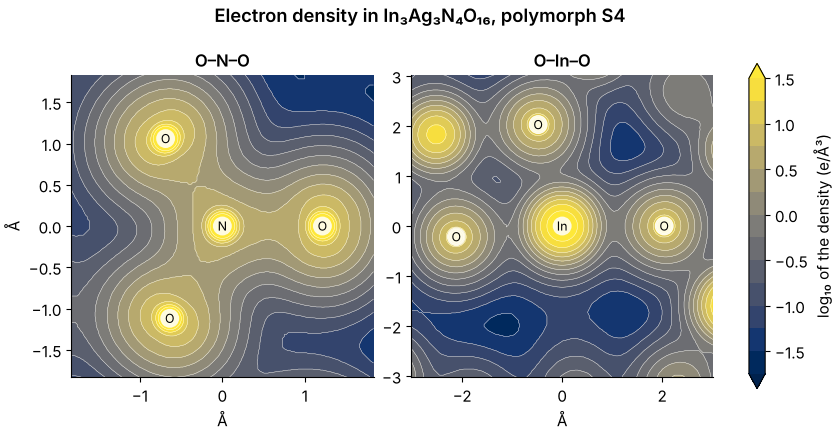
The density of all electrons in planes through O–N–O and O–In–O, with contours a quarter of a decade apart. Atoms within 0.35 Å of a plane are labelled.

The electron localisation function, ELF, is near 1 where electrons pair, 0.5 in a uniform gas, and near 0 between closed shells. It was found from the smooth valence orbitals on a grid of 36×64×72 points, so it is only qualitative near a nucleus, and means nothing inside the cores. These are its values along the same lines.

| Share | N–O | In–O | Ag–O | In–Ag | Ag–Ag |
| --- | --- | --- | --- | --- | --- |
| 0.25 | 0.58 | 0.04 | 0.62 | 0.24 | 0.48 |
| 0.30 | 0.72 | 0.10 | 0.57 | 0.22 | 0.34 |
| 0.35 | 0.81 | 0.17 | 0.45 | 0.13 | 0.22 |
| 0.40 | 0.85 | 0.19 | 0.28 | 0.09 | 0.14 |
| 0.45 | 0.86 | 0.18 | 0.14 | 0.07 | 0.08 |
| 0.50 | 0.84 | 0.20 | 0.11 | 0.07 | 0.06 |
| 0.55 | 0.81 | 0.34 | 0.21 | 0.09 | 0.09 |
| 0.60 | 0.74 | 0.57 | 0.47 | 0.14 | 0.15 |
| 0.65 | 0.65 | 0.76 | 0.73 | 0.22 | 0.24 |
| 0.70 | 0.54 | 0.82 | 0.83 | 0.34 | 0.36 |
| 0.75 | 0.42 | 0.81 | 0.84 | 0.48 | 0.49 |

| Pair | Mean ELF where the density is least |
| --- | --- |
| N–O | 0.86 |
| In–O | 0.18 |
| Ag–O | 0.07 |
| In–Ag | 0.06 |
| Ag–Ag | 0.05 |

Its maxima above 0.6 that lie over 0.45 Å from every nucleus mark bonding pairs, lone pairs, or the closed outer shell of an anion or a cation. One this close to a heavy atom can lie inside its core. In a void with almost no density the function is unreliable. Those over 0.5 Å beyond the nearest atom's covalent radius aren't listed. This is the highest beside each site.

| Nearest site | ELF | Fractional position | Distance (Å) | Next nearest | Its distance (Å) |
| --- | --- | --- | --- | --- | --- |
| O23 | 0.93 | 0.111 0.641 0.639 | 0.62 | N5 | 1.49 |
| O14 | 0.92 | 0.000 0.938 0.653 | 0.63 | N4 | 1.53 |
| O13 | 0.92 | 0.139 0.094 0.833 | 0.61 | N3 | 1.56 |
| O32 | 0.92 | 0.583 0.422 0.639 | 0.61 | N8 | 1.56 |
| O24 | 0.92 | 0.194 0.547 0.806 | 0.65 | N6 | 1.57 |
| O20 | 0.92 | 0.444 0.516 0.000 | 0.57 | N6 | 1.52 |
| O29 | 0.92 | 0.583 0.719 0.819 | 0.55 | N7 | 1.49 |
| O5 | 0.92 | 0.306 0.094 0.583 | 0.59 | N1 | 1.56 |
| O22 | 0.92 | 0.694 0.016 0.903 | 0.61 | N2 | 1.57 |
| O7 | 0.92 | 0.750 0.078 0.542 | 0.66 | N1 | 1.56 |
| O12 | 0.92 | 0.250 0.828 0.472 | 0.64 | N4 | 1.54 |
| O8 | 0.92 | 0.528 0.312 0.972 | 0.57 | N2 | 1.57 |
| O15 | 0.92 | 0.028 0.875 0.000 | 0.61 | N7 | 1.60 |
| O6 | 0.92 | 0.306 0.766 0.042 | 0.55 | N6 | 1.55 |
| O28 | 0.92 | 0.028 0.359 0.639 | 0.64 | N8 | 1.57 |
| O27 | 0.92 | 0.833 0.781 0.750 | 0.62 | N7 | 1.61 |
| O4 | 0.92 | 0.500 0.172 0.792 | 0.55 | N2 | 1.51 |
| O21 | 0.92 | 0.111 0.484 0.500 | 0.59 | N5 | 1.51 |
| O11 | 0.92 | 0.028 0.328 0.028 | 0.56 | N3 | 1.57 |
| O18 | 0.92 | 0.528 0.594 0.514 | 0.62 | N5 | 1.57 |
| O16 | 0.91 | 0.778 0.797 0.528 | 0.57 | N4 | 1.53 |
| O30 | 0.91 | 0.972 0.328 0.778 | 0.53 | N8 | 1.53 |
| O31 | 0.91 | 0.222 0.125 0.069 | 0.55 | N3 | 1.50 |
| O2 | 0.91 | 0.444 0.172 0.417 | 0.60 | N1 | 1.55 |
| O9 | 0.88 | 0.611 0.875 0.347 | 0.58 | In6 | 2.36 |
| O3 | 0.88 | 0.528 0.000 0.097 | 0.56 | In3 | 2.23 |
| O10 | 0.87 | 0.111 0.984 0.319 | 0.62 | Ag2 | 2.04 |
| O19 | 0.87 | 0.361 0.531 0.194 | 0.65 | In5 | 2.13 |
| O26 | 0.86 | 0.833 0.453 0.306 | 0.59 | Ag5 | 2.05 |
| N4 | 0.86 | 0.083 0.812 0.486 | 0.56 | O12 | 0.71 |
| O25 | 0.86 | 0.528 0.312 0.333 | 0.59 | Ag5 | 1.87 |
| N3 | 0.86 | 0.111 0.234 0.014 | 0.58 | O11 | 0.69 |
| N1 | 0.86 | 0.417 0.109 0.528 | 0.54 | O5 | 0.71 |
| O17 | 0.86 | 0.028 0.250 0.319 | 0.61 | Ag2 | 2.03 |
| N5 | 0.85 | 0.389 0.625 0.569 | 0.55 | O18 | 0.71 |
| N8 | 0.85 | 0.833 0.359 0.736 | 0.59 | O30 | 0.69 |
| N2 | 0.85 | 0.639 0.125 0.931 | 0.53 | O22 | 0.73 |
| N7 | 0.85 | 0.722 0.781 0.889 | 0.55 | O29 | 0.70 |
| N6 | 0.85 | 0.361 0.562 0.944 | 0.56 | O20 | 0.72 |
| O1 | 0.85 | 0.861 0.719 0.139 | 0.61 | In2 | 1.58 |
| Ag2 | 0.63 | 0.944 0.172 0.389 | 0.54 | O17 | 1.88 |
| Ag4 | 0.63 | 0.306 0.344 0.792 | 0.54 | O20 | 1.89 |
| Ag6 | 0.63 | 0.833 0.469 0.931 | 0.52 | O30 | 1.77 |
| Ag1 | 0.63 | 0.583 0.938 0.694 | 0.52 | O4 | 1.88 |
| Ag5 | 0.63 | 0.694 0.406 0.431 | 0.49 | O25 | 1.88 |
| Ag3 | 0.62 | 0.278 0.906 0.917 | 0.54 | O31 | 1.94 |

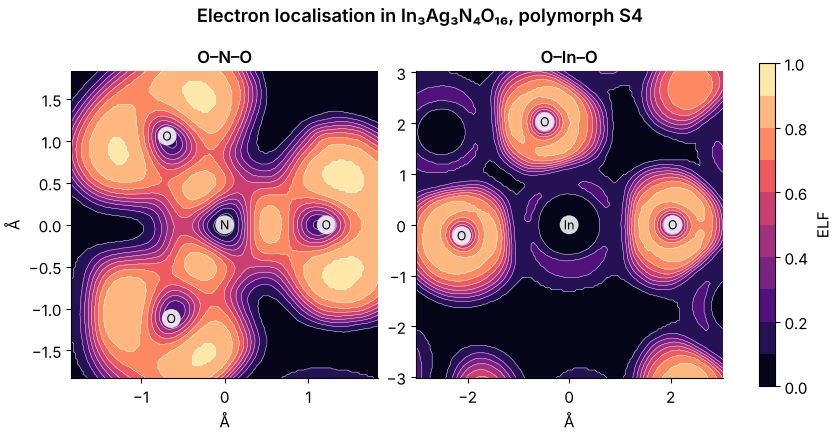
The electron localisation function of the valence electrons in planes through O–N–O and O–In–O. Atoms within 0.35 Å of a plane are labelled, and values inside their cores mean nothing. Any specks or ragged edges where the density is low are numerical noise.

VASP averages an electron's electrostatic energy in the smooth density over a small sphere round each nucleus. Between atoms of one element, a lower energy tends to bind the core electrons more tightly. It isn't a core level, which also feels exchange and correlation, and the true shape of the atom's own shells inside its sphere. So calculated core levels can split by more or less. These are VASP's values in eV, with the atoms in order of atomic number.

```
 average (electrostatic) potential at core
       1-129.6640       2-130.2228       3-129.7924       4-129.8108       5-129.6690
       6-129.6210       7-129.6195       8-129.5716       9-120.2900      10-122.1147
      11-119.8996      12-122.7754      13-122.0317      14-121.8857      15-121.9908
      16-122.6264      17-119.5004      18-120.0952      19-122.1366      20-122.0722
      21-122.0112      22-122.0649      23-122.0554      24-122.2509      25-119.8403
      26-122.0644      27-119.8842      28-122.0252      29-121.9946      30-122.5983
      31-121.9859      32-121.9399      33-119.8702      34-119.8462      35-122.0038
      36-122.0410      37-121.9190      38-122.0962      39-122.1595      40-121.9013
      41 -94.1314      42 -94.1856      43 -94.0894      44 -93.9844      45 -94.0223
      46 -94.3198      47 -79.5478      48 -79.5966      49 -79.5672      50 -79.7400
      51 -79.3936      52 -79.6084
```

| Site | Energy at the core (eV) | Below the element's mean (eV) | Madelung potential of the Bader charges (V) | Of the nominal charges (V) |
| --- | --- | --- | --- | --- |
| In1 | -79.548 | -0.03 | -18.03 | -31.10 |
| In2 | -79.597 | +0.02 | -18.07 | -30.50 |
| In3 | -79.567 | -0.01 | -18.52 | -32.60 |
| In4 | -79.740 | +0.16 | -18.14 | -30.44 |
| In5 | -79.394 | -0.18 | -18.97 | -32.56 |
| In6 | -79.608 | +0.03 | -18.35 | -30.80 |
| Ag1 | -94.131 | +0.01 | -8.01 | -13.26 |
| Ag2 | -94.186 | +0.06 | -7.13 | -13.42 |
| Ag3 | -94.089 | -0.03 | -7.89 | -11.91 |
| Ag4 | -93.984 | -0.14 | -8.40 | -12.96 |
| Ag5 | -94.022 | -0.10 | -7.46 | -13.88 |
| Ag6 | -94.320 | +0.20 | -7.42 | -10.63 |
| N1 | -129.664 | -0.08 | -16.23 | -65.64 |
| N2 | -130.223 | +0.48 | -14.52 | -61.99 |
| N3 | -129.792 | +0.05 | -15.66 | -63.23 |
| N4 | -129.811 | +0.06 | -16.09 | -65.98 |
| N5 | -129.669 | -0.08 | -16.30 | -66.02 |
| N6 | -129.621 | -0.13 | -15.71 | -63.96 |
| N7 | -129.619 | -0.13 | -16.01 | -64.57 |
| N8 | -129.572 | -0.17 | -16.23 | -64.55 |
| O1 | -120.290 | -1.27 | +15.93 | +24.00 |
| O2 | -122.115 | +0.55 | +9.12 | +34.74 |
| O3 | -119.900 | -1.66 | +15.89 | +22.35 |
| O4 | -122.775 | +1.21 | +7.23 | +35.79 |
| O5 | -122.032 | +0.47 | +7.21 | +33.77 |
| O6 | -121.886 | +0.32 | +10.39 | +36.53 |
| O7 | -121.991 | +0.43 | +6.34 | +34.36 |
| O8 | -122.626 | +1.06 | +9.24 | +37.87 |
| O9 | -119.500 | -2.06 | +15.36 | +22.80 |
| O10 | -120.095 | -1.47 | +15.91 | +22.78 |
| O11 | -122.137 | +0.58 | +9.55 | +37.10 |
| O12 | -122.072 | +0.51 | +9.40 | +36.70 |
| O13 | -122.011 | +0.45 | +6.40 | +35.51 |
| O14 | -122.065 | +0.50 | +5.78 | +32.54 |
| O15 | -122.055 | +0.49 | +9.26 | +36.18 |
| O16 | -122.251 | +0.69 | +9.00 | +33.71 |
| O17 | -119.840 | -1.72 | +15.91 | +21.41 |
| O18 | -122.064 | +0.50 | +7.45 | +33.65 |
| O19 | -119.884 | -1.68 | +16.15 | +22.80 |
| O20 | -122.025 | +0.46 | +7.70 | +35.85 |
| O21 | -121.995 | +0.43 | +8.76 | +33.63 |
| O22 | -122.598 | +1.04 | +9.17 | +39.96 |
| O23 | -121.986 | +0.42 | +6.34 | +34.54 |
| O24 | -121.940 | +0.38 | +6.23 | +36.54 |
| O25 | -119.870 | -1.69 | +15.89 | +21.47 |
| O26 | -119.846 | -1.72 | +15.88 | +21.77 |
| O27 | -122.004 | +0.44 | +6.68 | +33.97 |
| O28 | -122.041 | +0.48 | +7.18 | +33.77 |
| O29 | -121.919 | +0.36 | +7.69 | +37.41 |
| O30 | -122.096 | +0.53 | +7.36 | +35.03 |
| O31 | -122.159 | +0.60 | +9.43 | +37.07 |
| O32 | -121.901 | +0.34 | +6.47 | +36.75 |

The Madelung potentials are Ewald sums over point charges at the other nuclei. A higher one binds electrons more tightly, but it leaves out the atom's own charge and the shapes of its neighbours, so it need not follow small shifts. Their energy, E = ½ Σ qV, is -6.16 eV per atom with the Bader charges and -50.81 with the nominal ones.

## Thermal expansion and heat capacity of polymorph S4

The phonons here are calculated in the learned interatomic potential that was used for the structure search.

A harmonic crystal doesn't expand. A real one does because its frequencies change with strain, so that straining it can lower the phonons' free energy at the cost of some elastic energy. Two routes are taken. The first expands to first order about the static structure, which gives every direction. The second finds the least of the free energy over several volumes, which also gives the bulk modulus against temperature, but it keeps the static shape of the cell at each volume. Neither includes the change of frequency that the phonons' own amplitudes bring.

### Polymorph S4

The structure (P1, 52 atoms) was taken from DFT and relaxed again in the learned potential, since phonons need a structure at rest in the forces that are used. Its volume went from 12.615 to 12.781 Å³ per atom, a change of 1.3%, and the furthest that an atom moved within the cell was 0.344 Å. The conventional cell is then a = 5.968, b = 10.390 and c = 11.997 Å, with α = 114.6°, β = 98.9° and γ = 91.7°.

The force constants come from moving each of the 52 atoms of the primitive cell by ±0.02 Å along three axes, in a supercell of 3172 atoms whose shortest repeat is 37.1 Å. On a mesh of 10×6×6 wave vectors, which avoids Γ, the frequencies reach 46.57 THz and average 13.77 THz. The lowest is 0.09 THz, so none on this mesh is imaginary.

The softest interpolated modes were calculated again in supercells that hold their wave vectors, which are given in the conventional cell's reciprocal axes.

| q | Atoms in the supercell | Lowest mode as interpolated (THz) | Calculated directly (THz) |
| --- | --- | --- | --- |
| (0, −1/8, 1/8) | 416 | 0.06i | 0.20 |
| (0, 0, 1/8) | 416 | 0.07i | 0.15 |

The mesh's modes are spread as follows, per atom of the crystal. Each mode is divided among the elements by their shares of its kinetic energy.

| Frequency (THz) | All | N | O | Ag | In |
| --- | --- | --- | --- | --- | --- |
| 0.00 to 1.55 | 0.2429 | 0.0095 | 0.0497 | 0.1563 | 0.0274 |
| 1.55 to 3.10 | 0.3908 | 0.0240 | 0.1545 | 0.1267 | 0.0855 |
| 3.10 to 4.66 | 0.4139 | 0.0301 | 0.2643 | 0.0385 | 0.0809 |
| 4.66 to 6.21 | 0.3192 | 0.0231 | 0.2293 | 0.0146 | 0.0523 |
| 6.21 to 7.76 | 0.2355 | 0.0125 | 0.1600 | 0.0070 | 0.0560 |
| 7.76 to 9.31 | 0.0900 | 0.0045 | 0.0662 | 0.0022 | 0.0170 |
| 9.31 to 10.87 | 0.0260 | 0.0002 | 0.0212 | 0.0001 | 0.0046 |
| 10.87 to 12.42 | 0.0760 | 0.0003 | 0.0695 | 0.0001 | 0.0060 |
| 12.42 to 13.97 | 0.0519 | 0.0001 | 0.0475 | 0.0002 | 0.0041 |
| 13.97 to 15.52 | 0.0688 | 0.0001 | 0.0643 | 0.0002 | 0.0041 |
| 15.52 to 17.08 | 0.0325 | 0.0001 | 0.0301 | 0.0000 | 0.0022 |
| 17.08 to 18.63 | 0.0393 | 0.0001 | 0.0369 | 0.0000 | 0.0023 |
| 18.63 to 20.18 | 0.0517 | 0.0001 | 0.0495 | 0.0000 | 0.0021 |
| 20.18 to 21.73 | 0.1183 | 0.0055 | 0.1114 | 0.0000 | 0.0013 |
| 21.73 to 23.29 | 0.2279 | 0.0150 | 0.2128 | 0.0001 | 0.0001 |
| 23.29 to 24.84 | 0.1346 | 0.1018 | 0.0328 | 0.0000 | 0.0000 |
| 24.84 to 26.39 | 0.0192 | 0.0147 | 0.0046 | 0.0000 | 0.0000 |
| 31.05 to 32.60 | 0.1538 | 0.0064 | 0.1474 | 0.0000 | 0.0000 |
| 37.26 to 38.81 | 0.0094 | 0.0065 | 0.0029 | 0.0000 | 0.0000 |
| 38.81 to 40.36 | 0.0868 | 0.0604 | 0.0263 | 0.0000 | 0.0000 |
| 40.36 to 41.92 | 0.0577 | 0.0401 | 0.0176 | 0.0000 | 0.0000 |
| 41.92 to 43.47 | 0.0192 | 0.0134 | 0.0059 | 0.0000 | 0.0000 |
| 43.47 to 45.02 | 0.0769 | 0.0535 | 0.0235 | 0.0000 | 0.0000 |
| 45.02 to 46.57 | 0.0577 | 0.0395 | 0.0181 | 0.0000 | 0.0000 |

#### Heat capacity and entropy

With x = hν/kT, a mode adds k·x²eˣ/(eˣ − 1)² to the heat capacity, k[x/(eˣ − 1) − ln(1 − e⁻ˣ)] to the entropy, and hν/2 + kT ln(1 − e⁻ˣ) to the free energy. These are averaged over the mesh, and given per atom. The mean square frequency is 362.02 THz², which corresponds to a Debye temperature of (h/k)·√(5⟨ν²⟩/3) = 1179 K.

| T (K) | Free energy (meV) | Energy (meV) | Entropy (k) | Cv (k) | Cv (J/(g K)) |
| --- | --- | --- | --- | --- | --- |
| 0 | 85.44 | 85.44 | 0.0000 | 0.0000 | 0.0000 |
| 30 | 85.26 | 85.80 | 0.2081 | 0.3696 | 0.0815 |
| 40 | 85.02 | 86.19 | 0.3378 | 0.5384 | 0.1188 |
| 50 | 84.67 | 86.72 | 0.4751 | 0.6958 | 0.1535 |
| 75 | 83.28 | 88.58 | 0.8213 | 1.0157 | 0.2240 |
| 100 | 81.15 | 91.03 | 1.1463 | 1.2411 | 0.2738 |
| 125 | 78.36 | 93.89 | 1.4418 | 1.4061 | 0.3102 |
| 150 | 74.96 | 97.06 | 1.7101 | 1.5371 | 0.3390 |
| 200 | 66.55 | 104.16 | 2.1824 | 1.7479 | 0.3855 |
| 250 | 56.24 | 112.07 | 2.5916 | 1.9209 | 0.4237 |
| 300 | 44.28 | 120.67 | 2.9551 | 2.0675 | 0.4560 |
| 350 | 30.83 | 129.86 | 3.2834 | 2.1922 | 0.4835 |
| 400 | 16.02 | 139.54 | 3.5833 | 2.2980 | 0.5069 |
| 450 | −0.02 | 149.64 | 3.8593 | 2.3877 | 0.5267 |
| 500 | −17.20 | 160.09 | 4.1149 | 2.4637 | 0.5434 |
| 600 | −54.69 | 181.86 | 4.5752 | 2.5827 | 0.5697 |
| 700 | −95.90 | 204.51 | 4.9801 | 2.6692 | 0.5887 |
| 800 | −140.39 | 227.80 | 5.3409 | 2.7329 | 0.6028 |
| 900 | −187.84 | 251.57 | 5.6657 | 2.7807 | 0.6133 |
| 1000 | −237.95 | 275.69 | 5.9606 | 2.8172 | 0.6214 |

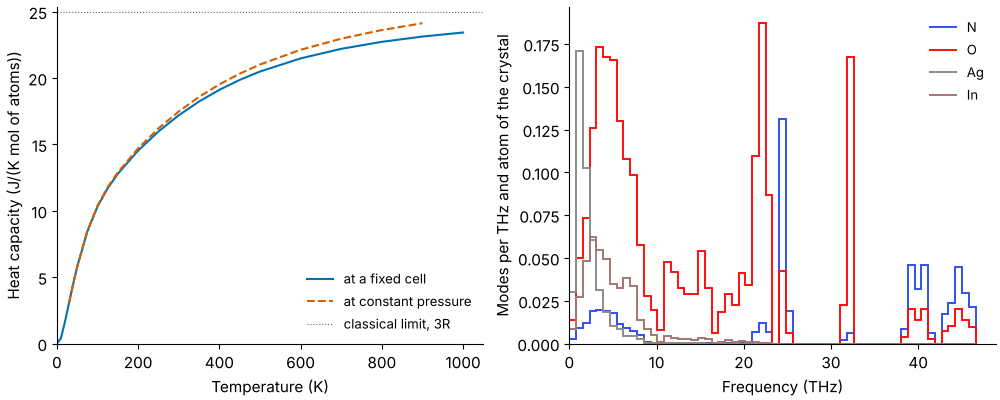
The lattice's heat capacity in S4 (left), and the density of the phonons from which it comes, divided among the elements by their shares of each mode's kinetic energy (right). The curve at constant pressure ends before the strain from warming passes 1.7% in the mean or 3% in one direction.

#### Stiffness

The cell was strained by ±0.6% in each of the six Voigt directions, with shears as engineering strains, and its atoms were relaxed each time. x, y and z are the Cartesian axes in which the conventional cell's unit vectors are a = (1.000, 0.000, 0.002), b = (−0.030, 1.000, −0.003), c = (−0.156, −0.418, 0.895). Stresses are in GPa, and positive in tension.

| Strain | xx | yy | zz | yz | xz | xy | Energy (meV/atom) | Largest shift (Å) |
| --- | --- | --- | --- | --- | --- | --- | --- | --- |
| +xx | 0.537 | 0.253 | 0.153 | 0.012 | −0.036 | −0.015 | 0.129 | 0.034 |
| −xx | −0.549 | −0.257 | −0.164 | −0.010 | 0.040 | 0.015 | 0.131 | 0.034 |
| +yy | 0.254 | 0.530 | 0.145 | −0.008 | 0.008 | −0.016 | 0.126 | 0.045 |
| −yy | −0.259 | −0.544 | −0.162 | 0.011 | −0.005 | 0.016 | 0.128 | 0.041 |
| +zz | 0.154 | 0.148 | 0.313 | 0.020 | −0.019 | −0.008 | 0.074 | 0.045 |
| −zz | −0.167 | −0.159 | −0.335 | −0.024 | 0.022 | 0.008 | 0.078 | 0.044 |
| +yz | 0.010 | −0.011 | 0.019 | 0.053 | −0.005 | 0.004 | 0.011 | 0.021 |
| −yz | −0.013 | 0.008 | −0.025 | −0.052 | 0.007 | −0.004 | 0.011 | 0.021 |
| +xz | −0.040 | 0.004 | −0.024 | −0.006 | 0.064 | −0.010 | 0.014 | 0.012 |
| −xz | 0.035 | −0.008 | 0.017 | 0.007 | −0.061 | 0.009 | 0.014 | 0.012 |
| +xy | −0.015 | −0.015 | −0.009 | 0.004 | −0.009 | 0.170 | 0.041 | 0.021 |
| −xy | 0.011 | 0.015 | 0.007 | −0.004 | 0.010 | −0.171 | 0.041 | 0.019 |

Each column of the stiffness is the difference between two such stresses over 0.012. So C₁₁ = (0.537 − (−0.549))/0.012 = 90.6 GPa. Making the matrix symmetric and giving it the relaxed structure's symmetry changes no entry by more than 0.2 GPa.

| C (GPa) | xx | yy | zz | yz | xz | xy |
| --- | --- | --- | --- | --- | --- | --- |
| xx | 90.6 | 42.6 | 26.5 | 1.9 | −6.3 | −2.3 |
| yy | 42.6 | 89.5 | 25.6 | −1.6 | 1.1 | −2.6 |
| zz | 26.5 | 25.6 | 54.0 | 3.7 | −3.4 | −1.4 |
| yz | 1.9 | −1.6 | 3.7 | 8.8 | −1.0 | 0.7 |
| xz | −6.3 | 1.1 | −3.4 | −1.0 | 10.4 | −1.5 |
| xy | −2.3 | −2.6 | −1.4 | 0.7 | −1.5 | 28.4 |

Its least eigenvalue is 8.1 GPa, so it resists every strain. Its inverse is the compliance S, and one over the sum of S's upper left nine entries is the static bulk modulus under even pressure, 40.9 GPa.

#### Grüneisen parameters

The force constants were calculated again in each of the twelve strained cells. A mode with eigenvector e and angular frequency ω then has γᵢ = −⟨e|∂D/∂εᵢ|e⟩/(2ω²) = −∂ln ω/∂εᵢ, where D is the dynamical matrix, and its volume parameter is the mean of γ along x, y and z. The optical modes at Γ are these. Modes within 0.005 THz share their mean. No separate long-range electric term is added to the phonons, so the splitting of longitudinal from transverse optical modes is missing at Γ and rough near it.

| Mode | THz | Mostly | γ xx | γ yy | γ zz | γ volume |
| --- | --- | --- | --- | --- | --- | --- |
| 4 | 0.75 | Ag 66% | 3.75 | −0.58 | 5.48 | 2.88 |
| 5 | 0.85 | Ag 50% | 2.84 | 6.84 | 4.49 | 4.72 |
| 6 | 0.95 | Ag 67% | 2.98 | 2.89 | 2.28 | 2.72 |
| 7 | 1.02 | Ag 50% | 1.88 | 4.98 | 5.77 | 4.21 |
| 8 | 1.14 | Ag 69% | 1.96 | −0.51 | 0.87 | 0.78 |
| 9 | 1.16 | Ag 78% | 0.18 | 0.23 | 0.62 | 0.34 |
| 10 | 1.23 | Ag 70% | 1.89 | 3.56 | 3.02 | 2.83 |
| 11 | 1.29 | Ag 70% | 0.27 | −2.04 | −0.74 | −0.83 |
| 12 | 1.36 | Ag 68% | 0.15 | −0.77 | 0.26 | −0.12 |
| 13 | 1.49 | Ag 71% | 1.98 | 1.68 | 1.38 | 1.68 |
| 14 | 1.56 | Ag 73% | 0.99 | 1.18 | 0.56 | 0.91 |
| 15 | 1.58 | Ag 67% | 2.98 | 2.50 | 1.12 | 2.20 |
| 16 | 1.66 | Ag 59% | 0.73 | −0.13 | 0.00 | 0.20 |
| 17 | 1.71 | Ag 57% | 0.64 | 2.08 | 2.46 | 1.73 |
| 18 | 1.84 | Ag 42% | 0.27 | −0.77 | 1.54 | 0.35 |
| 19 | 1.90 | Ag 47% | 1.31 | 1.38 | 1.83 | 1.50 |
| 20 | 2.05 | O 42% | 0.33 | −0.45 | 1.00 | 0.29 |
| 21 | 2.14 | O 41% | 0.87 | 2.14 | 1.35 | 1.45 |
| 22 | 2.26 | O 43% | 2.11 | −0.01 | 1.30 | 1.13 |
| 23 | 2.33 | O 51% | 0.45 | 0.80 | 0.58 | 0.61 |
| 24 | 2.36 | In 36% | 0.91 | 0.46 | 1.48 | 0.95 |
| 25 | 2.41 | O 45% | 1.44 | −0.53 | 0.59 | 0.50 |
| 26 | 2.44 | Ag 41% | 2.52 | 1.51 | 0.89 | 1.64 |
| 27 | 2.62 | O 63% | 3.92 | 2.39 | 2.35 | 2.89 |
| 28 | 2.71 | O 39% | 1.09 | 0.54 | 0.73 | 0.79 |
| 29 | 2.77 | O 40% | 0.78 | −0.03 | 0.86 | 0.54 |
| 30 | 2.90 | O 45% | 0.79 | 0.73 | 0.59 | 0.70 |
| 31 | 2.94 | O 50% | 1.86 | 1.38 | 1.93 | 1.72 |
| 32 | 3.00 | O 60% | 1.97 | 2.47 | 2.51 | 2.32 |
| 33 | 3.04 | O 67% | 2.39 | 0.54 | 1.73 | 1.55 |
| 34 | 3.11 | O 52% | 1.79 | 1.76 | 0.98 | 1.51 |
| 35 | 3.17 | O 42% | 1.31 | 0.68 | 1.45 | 1.15 |
| 36 | 3.29 | O 68% | 1.20 | −0.17 | 1.28 | 0.77 |
| 37 | 3.36 | O 58% | 0.97 | 1.59 | 0.91 | 1.16 |
| 38 | 3.43 | O 48% | 1.63 | 1.29 | 1.66 | 1.53 |
| 39 | 3.45 | O 71% | 1.06 | 1.27 | 0.53 | 0.95 |
| 40 | 3.49 | O 61% | 1.27 | 0.30 | 0.88 | 0.82 |
| 41 | 3.68 | O 58% | 1.17 | 0.23 | 1.41 | 0.94 |
| 42 | 3.71 | O 58% | 1.08 | 0.48 | 0.70 | 0.75 |
| 43 | 3.78 | O 71% | 1.41 | 1.14 | 0.87 | 1.14 |
| 44 | 3.84 | O 59% | 1.60 | 0.81 | 1.44 | 1.28 |
| 45 | 3.90 | O 60% | 1.68 | 1.24 | 1.35 | 1.42 |
| 46 | 3.97 | O 73% | 1.20 | 0.23 | 1.22 | 0.88 |
| 47 | 4.08 | O 72% | 1.51 | 0.40 | 1.70 | 1.20 |
| 48 | 4.13 | O 68% | 0.99 | 1.56 | 1.34 | 1.29 |
| 49 | 4.16 | O 62% | 1.25 | 2.48 | 0.53 | 1.42 |
| 50 | 4.26 | O 69% | 1.60 | 1.42 | 0.54 | 1.19 |
| 51 | 4.28 | O 63% | 1.78 | 1.44 | 1.55 | 1.59 |
| 52 | 4.44 | O 75% | 1.86 | 1.18 | 1.17 | 1.40 |
| 53 | 4.57 | O 84% | 1.05 | 1.03 | 0.58 | 0.89 |
| 54 | 4.59 | O 75% | 0.40 | 0.53 | 1.78 | 0.91 |
| 55 | 4.75 | O 79% | 1.27 | 1.65 | 1.80 | 1.57 |
| 56 | 4.82 | O 75% | 1.67 | 1.05 | 1.55 | 1.43 |
| 57 | 4.84 | O 74% | 0.77 | 1.30 | 1.75 | 1.27 |
| 58 | 4.92 | O 76% | 0.53 | 0.32 | 2.57 | 1.14 |
| 59 | 5.14 | O 81% | 0.15 | −1.50 | 2.82 | 0.49 |
| 60 | 5.17 | O 83% | 0.80 | 1.19 | 2.34 | 1.44 |
| 61 | 5.19 | O 59% | 1.27 | 1.00 | 1.65 | 1.31 |
| 62 | 5.31 | In 48% | 0.87 | 1.34 | 0.90 | 1.04 |
| 63 | 5.38 | O 67% | 1.71 | 1.40 | 1.37 | 1.49 |
| 64 | 5.49 | O 67% | 1.20 | 1.47 | 1.07 | 1.25 |
| 65 | 5.53 | O 82% | 0.42 | 1.02 | 1.76 | 1.06 |
| 66 | 5.62 | O 83% | 1.06 | 0.75 | 1.54 | 1.12 |
| 67 | 5.72 | O 57% | 0.79 | 1.15 | 0.83 | 0.92 |
| 68 | 5.79 | O 75% | 0.69 | 1.02 | 1.73 | 1.15 |
| 69 | 5.81 | O 63% | 1.62 | 0.61 | 0.68 | 0.97 |
| 70 | 5.93 | O 69% | 0.56 | 0.74 | 1.66 | 0.99 |
| 71 | 6.04 | O 65% | 0.49 | 0.22 | 0.41 | 0.37 |
| 72 | 6.14 | O 68% | 2.08 | 1.18 | 0.43 | 1.23 |
| 73 | 6.37 | O 73% | 0.43 | 0.13 | 1.13 | 0.57 |
| 74 | 6.49 | O 59% | 0.73 | 0.64 | 0.18 | 0.52 |
| 75 | 6.51 | In 60% | 0.59 | 1.31 | 0.63 | 0.84 |
| 76 | 6.68 | O 78% | 1.03 | 1.87 | 0.65 | 1.18 |
| 77 | 6.74 | O 69% | 0.68 | 1.31 | 1.22 | 1.07 |
| 78 | 6.99 | O 65% | 0.78 | 1.14 | 1.31 | 1.08 |
| 79 | 7.26 | O 63% | 1.25 | 0.34 | 0.35 | 0.64 |
| 80 | 7.29 | O 76% | 0.50 | 0.24 | 0.35 | 0.37 |
| 81 | 7.41 | O 77% | 1.30 | 1.07 | 0.99 | 1.12 |
| 82 | 7.52 | O 74% | 0.90 | 0.42 | 0.88 | 0.73 |
| 83 | 7.69 | O 79% | 0.74 | 0.63 | 1.18 | 0.85 |
| 84 | 7.82 | O 79% | 0.81 | 1.01 | 1.50 | 1.11 |
| 85 | 7.90 | O 68% | 0.85 | 0.85 | 1.26 | 0.98 |
| 86 | 8.04 | O 61% | 0.74 | 1.18 | 1.11 | 1.01 |
| 87 | 8.42 | O 73% | 1.43 | 1.52 | 1.34 | 1.43 |
| 88 | 8.69 | O 84% | 1.01 | 1.55 | 0.98 | 1.18 |
| 89 | 9.85 | O 70% | 1.39 | 1.18 | 0.91 | 1.16 |
| 90 | 10.98 | O 91% | 1.38 | 0.43 | 0.11 | 0.64 |
| 91 | 11.37 | O 94% | 1.42 | 0.93 | 0.29 | 0.88 |
| 92 | 11.79 | O 94% | 1.08 | 1.38 | 0.18 | 0.88 |
| 93 | 11.97 | O 90% | 0.46 | 1.76 | −0.13 | 0.69 |
| 94 | 12.80 | O 90% | 0.81 | 1.22 | −0.05 | 0.66 |
| 95 | 13.34 | O 92% | 1.06 | 0.98 | 0.05 | 0.70 |
| 96 | 13.61 | O 88% | 1.10 | 0.37 | 0.11 | 0.53 |
| 97 | 13.70 | O 93% | 1.26 | 1.48 | 0.25 | 1.00 |
| 98 | 14.56 | O 94% | 1.27 | 1.44 | 0.46 | 1.06 |
| 99 | 14.82 | O 94% | 0.86 | 1.46 | 0.33 | 0.88 |
| 100 | 15.42 | O 95% | 0.55 | 0.87 | −0.02 | 0.47 |
| 101 | 15.67 | O 92% | 0.88 | 1.42 | 0.17 | 0.82 |
| 102 | 17.07 | O 96% | 0.92 | 0.36 | 0.36 | 0.55 |
| 103 | 18.00 | O 93% | 1.15 | 0.62 | 0.50 | 0.76 |
| 104 | 18.53 | O 96% | 0.97 | 1.40 | 0.20 | 0.86 |
| 105 | 19.27 | O 96% | 1.06 | 1.43 | 0.19 | 0.89 |
| 106 | 19.68 | O 97% | 0.86 | 1.24 | 0.09 | 0.73 |
| 107 | 20.65 | O 97% | 0.81 | 1.22 | 0.22 | 0.75 |
| 108 | 20.96 | O 93% | 0.10 | 0.21 | 0.23 | 0.18 |
| 109 | 20.99 | O 93% | 0.27 | 0.50 | 0.01 | 0.26 |
| 110 | 21.14 | O 96% | 0.90 | 1.06 | 0.12 | 0.69 |
| 111 | 21.52 | O 93% | 0.01 | −0.07 | −0.19 | −0.08 |
| 112 | 21.70 | O 94% | 0.11 | 0.18 | 0.17 | 0.15 |
| 113 | 21.74 | O 95% | −0.09 | −0.12 | 0.02 | −0.07 |
| 114 | 21.84 | O 95% | 0.09 | 0.25 | 0.33 | 0.22 |
| 115 | 21.96 | O 94% | 0.15 | 0.16 | 0.14 | 0.15 |
| 116 | 22.15 | O 94% | 0.23 | −0.04 | 0.07 | 0.09 |
| 117 | 22.16 | O 95% | 0.18 | 0.16 | 0.13 | 0.15 |
| 118 | 22.26 | O 93% | 0.14 | 0.15 | 0.08 | 0.12 |
| 119 | 22.40 | O 92% | 0.11 | 0.25 | 0.20 | 0.19 |
| 120 | 22.48 | O 94% | −0.05 | 0.21 | 0.14 | 0.10 |
| 121 | 22.51 | O 90% | 0.04 | 0.05 | 0.17 | 0.08 |
| 122 | 22.79 | O 93% | −0.04 | −0.12 | −0.11 | −0.09 |
| 123 | 22.84 | O 94% | 0.13 | −0.10 | 0.10 | 0.04 |
| 124 | 23.01 | O 93% | 0.07 | −0.05 | 0.04 | 0.02 |
| 125 | 24.30 | N 76% | −0.02 | 0.01 | 0.09 | 0.03 |
| 126 | 24.37 | N 77% | 0.00 | 0.00 | −0.03 | −0.01 |
| 127 | 24.53 | N 73% | 0.02 | 0.02 | 0.02 | 0.02 |
| 128 | 24.68 | N 76% | 0.03 | 0.04 | 0.10 | 0.06 |
| 129 | 24.75 | N 76% | 0.05 | 0.07 | 0.04 | 0.05 |
| 130 | 24.79 | N 77% | 0.11 | −0.01 | −0.01 | 0.03 |
| 131 | 24.82 | N 74% | 0.07 | 0.08 | 0.11 | 0.09 |
| 132 | 24.95 | N 76% | −0.01 | 0.08 | 0.02 | 0.03 |
| 133 | 31.27 | O 91% | 0.04 | 0.26 | 0.34 | 0.21 |
| 134 | 31.83 | O 95% | 0.05 | 0.12 | 0.27 | 0.14 |
| 135 | 31.92 | O 98% | 0.13 | 0.11 | 0.08 | 0.11 |
| 136 | 31.97 | O 95% | 0.07 | −0.15 | 0.14 | 0.02 |
| 137 | 32.08 | O 97% | 0.01 | 0.04 | 0.14 | 0.06 |
| 138 | 32.17 | O 96% | 0.01 | 0.15 | 0.15 | 0.10 |
| 139 | 32.25 | O 97% | 0.04 | 0.06 | 0.07 | 0.06 |
| 140 | 32.33 | O 97% | 0.02 | 0.06 | 0.04 | 0.04 |
| 141 | 38.99 | N 69% | −0.04 | −0.10 | −0.15 | −0.10 |
| 142 | 39.05 | N 69% | 0.09 | 0.33 | 0.28 | 0.23 |
| 143 | 39.24 | N 69% | 0.11 | 0.30 | 0.24 | 0.22 |
| 144 | 39.56 | N 72% | 0.08 | 0.17 | 0.08 | 0.11 |
| 145 | 39.73 | N 70% | 0.09 | 0.20 | 0.17 | 0.15 |
| 146 | 40.36 | N 71% | 0.11 | 0.26 | 0.20 | 0.19 |
| 147 | 40.90 | N 69% | 0.04 | 0.11 | 0.01 | 0.05 |
| 148 | 41.06 | N 69% | 0.08 | 0.11 | 0.15 | 0.11 |
| 149 | 43.29 | N 70% | −0.12 | 0.10 | 0.16 | 0.04 |
| 150 | 43.94 | N 70% | 0.08 | 0.01 | 0.07 | 0.05 |
| 151 | 44.09 | N 70% | 0.11 | 0.14 | 0.17 | 0.14 |
| 152 | 44.41 | N 70% | −0.02 | −0.29 | −0.18 | −0.16 |
| 153 | 44.84 | N 68% | 0.11 | −0.06 | −0.05 | 0.00 |
| 154 | 45.16 | N 68% | 0.17 | 0.11 | 0.16 | 0.15 |
| 155 | 45.61 | N 69% | 0.21 | 0.08 | 0.07 | 0.12 |
| 156 | 46.44 | N 68% | 0.19 | 0.12 | 0.21 | 0.17 |

Over the whole mesh, with the branches numbered by frequency at each wave vector:

| Branch | Range (THz) | Mean γ | Its standard deviation | Heat capacity at 300 K (k) | Mostly |
| --- | --- | --- | --- | --- | --- |
| 1 | 0.09 to 0.66 | −1.35 | 5.90 | 0.994 | Ag 52% |
| 2 | 0.22 to 0.81 | 0.66 | 1.73 | 0.999 | Ag 59% |
| 3 | 0.46 to 0.98 | 0.77 | 1.09 | 0.999 | Ag 62% |
| 4 | 0.73 to 1.04 | 1.71 | 1.13 | 0.998 | Ag 65% |
| 5 | 0.86 to 1.14 | 1.29 | 1.03 | 0.998 | Ag 65% |
| 6 | 0.95 to 1.19 | 1.08 | 0.78 | 0.997 | Ag 64% |
| 7 | 1.01 to 1.25 | 0.98 | 0.85 | 0.997 | Ag 69% |
| 8 | 1.11 to 1.33 | 0.99 | 0.71 | 0.997 | Ag 69% |
| 9 | 1.16 to 1.38 | 1.37 | 0.82 | 0.996 | Ag 67% |
| 10 | 1.24 to 1.43 | 1.40 | 0.73 | 0.996 | Ag 69% |
| 11 | 1.29 to 1.50 | 1.39 | 0.72 | 0.996 | Ag 67% |
| 12 | 1.35 to 1.54 | 1.23 | 0.58 | 0.995 | Ag 65% |
| 13 | 1.46 to 1.65 | 1.07 | 0.62 | 0.995 | Ag 64% |
| 14 | 1.54 to 1.69 | 0.98 | 0.52 | 0.994 | Ag 61% |
| 15 | 1.58 to 1.75 | 0.87 | 0.49 | 0.994 | Ag 57% |
| 16 | 1.64 to 1.84 | 1.07 | 0.44 | 0.993 | Ag 48% |
| 17 | 1.71 to 1.96 | 1.10 | 0.38 | 0.993 | Ag 46% |
| 18 | 1.83 to 2.04 | 1.11 | 0.36 | 0.992 | Ag 43% |
| 19 | 1.88 to 2.12 | 1.03 | 0.39 | 0.991 | Ag 38% |
| 20 | 1.98 to 2.28 | 1.05 | 0.50 | 0.991 | O 35% |
| 21 | 2.07 to 2.34 | 1.10 | 0.36 | 0.990 | O 37% |
| 22 | 2.16 to 2.39 | 1.15 | 0.40 | 0.989 | O 42% |
| 23 | 2.26 to 2.49 | 1.21 | 0.42 | 0.988 | O 41% |
| 24 | 2.33 to 2.54 | 1.20 | 0.38 | 0.988 | O 43% |
| 25 | 2.40 to 2.61 | 1.12 | 0.36 | 0.987 | O 44% |
| 26 | 2.45 to 2.68 | 1.27 | 0.44 | 0.986 | O 45% |
| 27 | 2.53 to 2.74 | 1.31 | 0.59 | 0.985 | O 46% |
| 28 | 2.60 to 2.81 | 1.08 | 0.42 | 0.985 | O 45% |
| 29 | 2.67 to 2.86 | 1.26 | 0.35 | 0.984 | O 48% |
| 30 | 2.75 to 2.93 | 1.38 | 0.39 | 0.983 | O 49% |
| 31 | 2.81 to 3.01 | 1.26 | 0.35 | 0.982 | O 47% |
| 32 | 2.87 to 3.06 | 1.26 | 0.36 | 0.981 | O 52% |
| 33 | 3.00 to 3.13 | 1.14 | 0.41 | 0.980 | O 54% |
| 34 | 3.10 to 3.21 | 1.22 | 0.38 | 0.979 | O 58% |
| 35 | 3.15 to 3.34 | 1.23 | 0.34 | 0.978 | O 58% |
| 36 | 3.20 to 3.39 | 1.25 | 0.41 | 0.977 | O 58% |
| 37 | 3.32 to 3.44 | 1.16 | 0.26 | 0.976 | O 63% |
| 38 | 3.39 to 3.50 | 1.07 | 0.25 | 0.975 | O 63% |
| 39 | 3.42 to 3.57 | 1.13 | 0.22 | 0.974 | O 64% |
| 40 | 3.50 to 3.63 | 1.12 | 0.23 | 0.973 | O 66% |
| 41 | 3.58 to 3.70 | 1.10 | 0.23 | 0.972 | O 63% |
| 42 | 3.64 to 3.79 | 1.14 | 0.20 | 0.971 | O 63% |
| 43 | 3.70 to 3.84 | 1.20 | 0.28 | 0.970 | O 64% |
| 44 | 3.78 to 3.91 | 1.17 | 0.24 | 0.969 | O 63% |
| 45 | 3.81 to 3.98 | 1.14 | 0.24 | 0.968 | O 63% |
| 46 | 3.88 to 4.04 | 1.03 | 0.24 | 0.967 | O 62% |
| 47 | 4.00 to 4.12 | 1.12 | 0.33 | 0.966 | O 65% |
| 48 | 4.07 to 4.19 | 1.18 | 0.31 | 0.964 | O 65% |
| 49 | 4.13 to 4.28 | 1.35 | 0.25 | 0.963 | O 64% |
| 50 | 4.19 to 4.34 | 1.37 | 0.27 | 0.962 | O 66% |
| 51 | 4.29 to 4.42 | 1.25 | 0.22 | 0.960 | O 67% |
| 52 | 4.36 to 4.50 | 1.06 | 0.21 | 0.959 | O 67% |
| 53 | 4.44 to 4.61 | 0.90 | 0.20 | 0.958 | O 69% |
| 54 | 4.51 to 4.68 | 1.03 | 0.21 | 0.956 | O 71% |
| 55 | 4.57 to 4.75 | 1.24 | 0.24 | 0.955 | O 68% |
| 56 | 4.66 to 4.81 | 1.33 | 0.30 | 0.953 | O 70% |
| 57 | 4.76 to 4.90 | 1.37 | 0.23 | 0.952 | O 72% |
| 58 | 4.82 to 4.98 | 1.34 | 0.21 | 0.951 | O 73% |
| 59 | 4.90 to 5.13 | 1.29 | 0.21 | 0.949 | O 70% |
| 60 | 4.97 to 5.16 | 1.25 | 0.15 | 0.947 | O 73% |
| 61 | 5.08 to 5.22 | 1.19 | 0.19 | 0.945 | O 76% |
| 62 | 5.14 to 5.32 | 1.12 | 0.23 | 0.944 | O 76% |
| 63 | 5.21 to 5.44 | 1.17 | 0.23 | 0.942 | O 72% |
| 64 | 5.27 to 5.52 | 1.26 | 0.18 | 0.940 | O 69% |
| 65 | 5.42 to 5.62 | 1.17 | 0.18 | 0.937 | O 68% |
| 66 | 5.57 to 5.69 | 1.14 | 0.18 | 0.935 | O 74% |
| 67 | 5.67 to 5.78 | 1.11 | 0.16 | 0.933 | O 74% |
| 68 | 5.72 to 5.88 | 1.11 | 0.17 | 0.931 | O 72% |
| 69 | 5.82 to 6.02 | 1.05 | 0.15 | 0.928 | O 74% |
| 70 | 5.95 to 6.13 | 0.79 | 0.18 | 0.925 | O 71% |
| 71 | 6.03 to 6.25 | 0.74 | 0.25 | 0.923 | O 69% |
| 72 | 6.11 to 6.36 | 0.69 | 0.18 | 0.920 | O 63% |
| 73 | 6.32 to 6.48 | 0.87 | 0.19 | 0.917 | O 69% |
| 74 | 6.42 to 6.55 | 0.81 | 0.16 | 0.915 | O 61% |
| 75 | 6.53 to 6.63 | 0.86 | 0.33 | 0.913 | O 68% |
| 76 | 6.64 to 6.77 | 1.03 | 0.28 | 0.910 | O 71% |
| 77 | 6.71 to 6.85 | 1.19 | 0.11 | 0.908 | O 71% |
| 78 | 6.86 to 7.09 | 0.89 | 0.14 | 0.902 | O 65% |
| 79 | 7.04 to 7.28 | 0.68 | 0.18 | 0.898 | O 63% |
| 80 | 7.22 to 7.37 | 0.76 | 0.12 | 0.894 | O 67% |
| 81 | 7.32 to 7.50 | 0.81 | 0.12 | 0.891 | O 65% |
| 82 | 7.42 to 7.58 | 0.94 | 0.13 | 0.888 | O 68% |
| 83 | 7.62 to 7.73 | 0.70 | 0.14 | 0.883 | O 79% |
| 84 | 7.72 to 7.87 | 0.98 | 0.10 | 0.880 | O 76% |
| 85 | 7.87 to 7.98 | 1.03 | 0.12 | 0.877 | O 74% |
| 86 | 7.94 to 8.17 | 1.00 | 0.08 | 0.874 | O 71% |
| 87 | 8.42 to 8.65 | 1.55 | 0.06 | 0.858 | O 69% |
| 88 | 8.69 to 8.85 | 1.18 | 0.11 | 0.851 | O 79% |
| 89 | 9.79 to 9.99 | 1.09 | 0.06 | 0.816 | O 78% |
| 90 | 10.68 to 11.08 | 0.68 | 0.05 | 0.781 | O 91% |
| 91 | 11.10 to 11.40 | 0.84 | 0.04 | 0.769 | O 91% |
| 92 | 11.34 to 12.00 | 0.81 | 0.06 | 0.754 | O 91% |
| 93 | 11.72 to 12.45 | 0.77 | 0.06 | 0.741 | O 93% |
| 94 | 12.14 to 13.20 | 0.78 | 0.12 | 0.721 | O 92% |
| 95 | 12.92 to 13.44 | 0.81 | 0.11 | 0.702 | O 91% |
| 96 | 13.61 to 14.05 | 0.78 | 0.17 | 0.675 | O 91% |
| 97 | 13.82 to 14.62 | 0.78 | 0.15 | 0.657 | O 93% |
| 98 | 14.42 to 15.04 | 0.82 | 0.13 | 0.638 | O 94% |
| 99 | 14.79 to 15.36 | 0.75 | 0.11 | 0.627 | O 94% |
| 100 | 15.34 to 15.68 | 0.65 | 0.12 | 0.614 | O 93% |
| 101 | 15.69 to 16.29 | 0.71 | 0.08 | 0.592 | O 93% |
| 102 | 17.01 to 17.47 | 0.35 | 0.12 | 0.553 | O 94% |
| 103 | 17.82 to 18.17 | 0.96 | 0.09 | 0.523 | O 93% |
| 104 | 18.43 to 19.06 | 0.79 | 0.07 | 0.497 | O 95% |
| 105 | 19.28 to 19.75 | 0.84 | 0.03 | 0.470 | O 96% |
| 106 | 19.65 to 19.80 | 0.76 | 0.03 | 0.463 | O 96% |
| 107 | 20.65 to 20.72 | 0.73 | 0.03 | 0.431 | O 96% |
| 108 | 20.91 to 20.97 | 0.37 | 0.23 | 0.422 | O 94% |
| 109 | 20.98 to 20.99 | 0.25 | 0.02 | 0.421 | O 93% |
| 110 | 20.99 to 21.21 | 0.51 | 0.21 | 0.419 | O 95% |
| 111 | 21.51 to 21.52 | −0.08 | 0.00 | 0.405 | O 93% |
| 112 | 21.70 to 21.70 | 0.15 | 0.00 | 0.399 | O 94% |
| 113 | 21.73 to 21.74 | −0.07 | 0.00 | 0.398 | O 95% |
| 114 | 21.83 to 21.84 | 0.22 | 0.00 | 0.395 | O 95% |
| 115 | 21.94 to 21.96 | 0.15 | 0.00 | 0.391 | O 94% |
| 116 | 22.14 to 22.16 | 0.08 | 0.01 | 0.385 | O 94% |
| 117 | 22.15 to 22.17 | 0.16 | 0.01 | 0.385 | O 95% |
| 118 | 22.25 to 22.27 | 0.12 | 0.00 | 0.382 | O 93% |
| 119 | 22.39 to 22.40 | 0.19 | 0.00 | 0.378 | O 93% |
| 120 | 22.47 to 22.48 | 0.10 | 0.00 | 0.375 | O 94% |
| 121 | 22.51 to 22.52 | 0.08 | 0.00 | 0.374 | O 90% |
| 122 | 22.79 to 22.80 | −0.09 | 0.00 | 0.366 | O 93% |
| 123 | 22.84 to 22.87 | 0.05 | 0.00 | 0.364 | O 94% |
| 124 | 23.01 to 23.02 | 0.02 | 0.00 | 0.359 | O 93% |
| 125 | 24.30 to 24.31 | 0.03 | 0.00 | 0.323 | N 76% |
| 126 | 24.37 to 24.53 | 0.00 | 0.01 | 0.318 | N 76% |
| 127 | 24.53 to 24.59 | 0.01 | 0.02 | 0.316 | N 74% |
| 128 | 24.66 to 24.68 | 0.05 | 0.01 | 0.313 | N 76% |
| 129 | 24.67 to 24.76 | 0.04 | 0.01 | 0.312 | N 76% |
| 130 | 24.76 to 24.79 | 0.05 | 0.01 | 0.310 | N 76% |
| 131 | 24.82 to 24.83 | 0.09 | 0.00 | 0.309 | N 74% |
| 132 | 24.95 to 24.96 | 0.03 | 0.00 | 0.305 | N 76% |
| 133 | 31.22 to 31.31 | 0.21 | 0.00 | 0.171 | O 91% |
| 134 | 31.83 to 31.86 | 0.16 | 0.03 | 0.161 | O 95% |
| 135 | 31.91 to 31.93 | 0.10 | 0.00 | 0.160 | O 98% |
| 136 | 31.94 to 32.03 | 0.01 | 0.03 | 0.159 | O 95% |
| 137 | 32.08 to 32.10 | 0.06 | 0.00 | 0.157 | O 97% |
| 138 | 32.17 to 32.23 | 0.10 | 0.00 | 0.156 | O 96% |
| 139 | 32.23 to 32.27 | 0.07 | 0.01 | 0.155 | O 97% |
| 140 | 32.27 to 32.36 | 0.02 | 0.01 | 0.154 | O 97% |
| 141 | 38.70 to 38.99 | 0.09 | 0.04 | 0.078 | N 69% |
| 142 | 39.05 to 39.34 | 0.17 | 0.03 | 0.075 | N 68% |
| 143 | 39.26 to 39.58 | 0.13 | 0.05 | 0.073 | N 70% |
| 144 | 39.52 to 39.77 | 0.11 | 0.03 | 0.071 | N 71% |
| 145 | 39.74 to 40.16 | 0.10 | 0.03 | 0.069 | N 70% |
| 146 | 40.37 to 40.79 | 0.18 | 0.03 | 0.064 | N 70% |
| 147 | 40.72 to 41.07 | 0.11 | 0.03 | 0.062 | N 69% |
| 148 | 40.97 to 41.35 | 0.11 | 0.02 | 0.060 | N 69% |
| 149 | 43.26 to 43.43 | 0.00 | 0.02 | 0.047 | N 70% |
| 150 | 43.94 to 44.23 | 0.05 | 0.03 | 0.043 | N 70% |
| 151 | 44.06 to 44.56 | 0.11 | 0.02 | 0.042 | N 70% |
| 152 | 44.42 to 44.83 | −0.06 | 0.08 | 0.040 | N 70% |
| 153 | 44.81 to 45.00 | 0.02 | 0.03 | 0.039 | N 68% |
| 154 | 45.16 to 45.52 | 0.13 | 0.03 | 0.038 | N 68% |
| 155 | 45.60 to 46.40 | 0.13 | 0.02 | 0.035 | N 69% |
| 156 | 46.25 to 46.57 | 0.14 | 0.03 | 0.033 | N 69% |

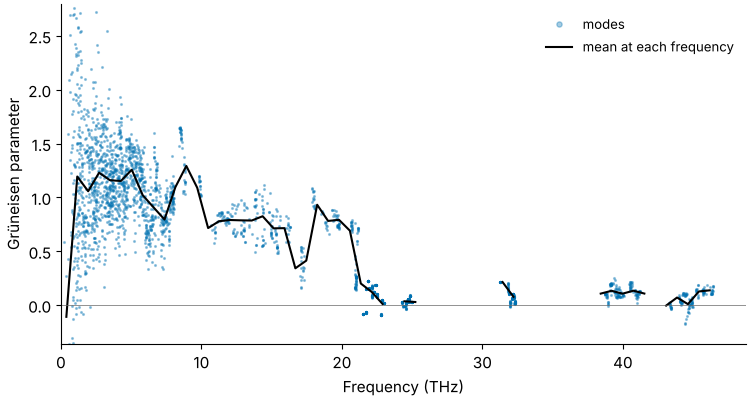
The volume Grüneisen parameters of 2,500 modes of S4 picked at random from the mesh, of which 27 lie outside the plot. A positive one softens as the crystal swells. Modes with a negative one hold 3.1% of the heat capacity at 300 K.

#### Expansion to first order

Warming at a fixed cell builds up a thermal pressure, positive in compression, whose slope with temperature is Σ c·γᵢ/V over the modes, where c is a mode's heat capacity. Letting the cell yield turns that into α = S·Σ c·γ/V. At 300 K, Cv = 2.0675 k per atom and V = 12.781 Å³ per atom, so Cv/V = 2.2334 MPa/K.

| Direction | γ, weighted by heat capacity | Thermal pressure's slope (MPa/K) | α (10⁻⁶/K) |
| --- | --- | --- | --- |
| xx | 1.043 | 2.329 | 14.86 |
| yy | 0.769 | 1.718 | 2.56 |
| zz | 1.034 | 2.309 | 34.87 |
| yz | 0.066 | 0.148 | −1.42 |
| xz | −0.095 | −0.212 | 2.01 |
| xy | 0.156 | 0.349 | 15.53 |

The first three add up to a volume coefficient of 52.3×10⁻⁶/K, and the shears are engineering strains. The tensor's principal values are −1.2, 18.6, 34.9×10⁻⁶/K. Zero-point motion alone swells the static cell by 0.82% in volume. The heat capacity at constant pressure adds T·V·α·C·α, which is 0.0345 k per atom at 300 K.

| T (K) | γ = αBV/Cv | α along a (10⁻⁶/K) | along b | along c | α volume | Volume over the static one (%) | Cp (J/(K mol of atoms)) |
| --- | --- | --- | --- | --- | --- | --- | --- |
| 30 | 1.231 | 4.29 | −3.42 | 9.72 | 12.01 | 0.833 | 3.076 |
| 40 | 1.210 | 5.85 | −3.42 | 13.10 | 17.19 | 0.847 | 4.482 |
| 50 | 1.195 | 7.13 | −3.23 | 16.05 | 21.94 | 0.867 | 5.795 |
| 75 | 1.167 | 9.36 | −2.51 | 21.41 | 31.29 | 0.934 | 8.474 |
| 100 | 1.145 | 10.79 | −1.75 | 24.57 | 37.50 | 1.021 | 10.372 |
| 125 | 1.123 | 11.81 | −1.03 | 26.44 | 41.68 | 1.120 | 11.771 |
| 150 | 1.100 | 12.58 | −0.39 | 27.60 | 44.61 | 1.228 | 12.889 |
| 200 | 1.050 | 13.68 | 0.70 | 28.89 | 48.42 | 1.461 | 14.700 |
| 250 | 1.001 | 14.39 | 1.51 | 29.57 | 50.75 | 1.710 | 16.198 |
| 300 | 0.959 | 14.86 | 2.12 | 30.00 | 52.30 | 1.968 | 17.478 |
| 350 | 0.923 | 15.19 | 2.57 | 30.29 | 53.39 | 2.232 | 18.574 |
| 400 | 0.894 | 15.42 | 2.91 | 30.51 | 54.20 | 2.501 | 19.515 |
| 450 | 0.870 | 15.59 | 3.16 | 30.68 | 54.80 | 2.774 | 20.321 |
| 500 | 0.850 | 15.72 | 3.37 | 30.82 | 55.28 | 3.049 | 21.012 |
| 600 | 0.821 | 15.89 | 3.65 | 31.02 | 55.95 | 3.605 | 22.122 |
| 700 | 0.801 | 16.00 | 3.84 | 31.15 | 56.40 | 4.167 | 22.959 |
| 800 | 0.786 | 16.08 | 3.97 | 31.24 | 56.71 | 4.733 | 23.607 |
| 900 | 0.776 | 16.13 | 4.06 | 31.31 | 56.94 | 5.301 | 24.123 |

Under 30 K the mesh is too coarse for the few modes that count. By 1000 K the strain from warming has passed 1.7% in the mean or 3% in one direction, and a theory of first order gives no value.

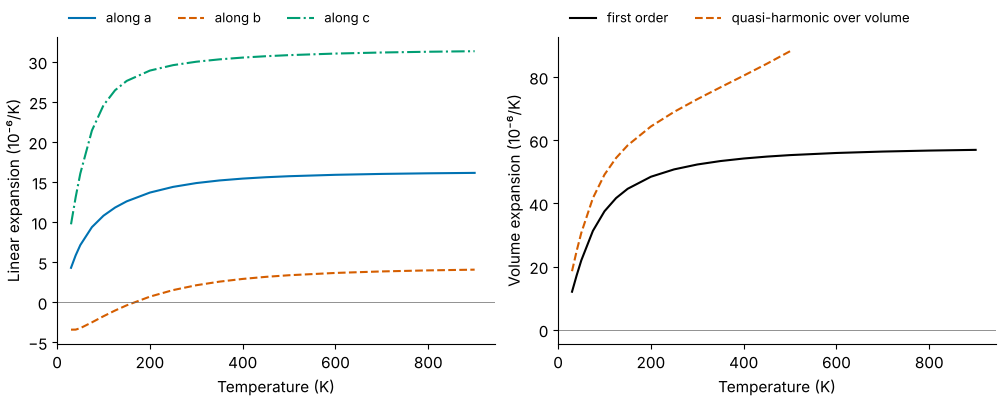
The coefficients of thermal expansion of S4, along the conventional cell's axes to first order (left) and of its volume (right). The first-order curves end before the strain from warming passes 1.7% in the mean or 3% in one direction. The quasi-harmonic curve ends where its least free energy leaves the volumes in the fit, or at 1,000 K.

#### The quasi-harmonic approximation over volume

At each of these volumes the cell's shape and the atoms were relaxed in the static potential, and the phonons were calculated again. Energies are in meV per atom, the static one being measured from the static minimum.

| Change (%) | Volume (Å³/atom) | Static energy | Static pressure (GPa) | Lowest mode (THz) | Mean (THz) | Phonons' free energy at 0 K | 300 K | 600 K | 900 K | In the fit |
| --- | --- | --- | --- | --- | --- | --- | --- | --- | --- | --- |
| −3.5 | 12.334 | 2.17 | 1.631 | 0.06i | 13.943 | 86.49 | 46.85 | −49.96 | −180.88 | yes |
| −2.0 | 12.525 | 0.68 | 0.876 | 0.05 | 13.867 | 86.02 | 45.77 | −51.94 | −183.78 | yes |
| −1.0 | 12.653 | 0.17 | 0.421 | 0.05 | 13.816 | 85.71 | 44.91 | −53.54 | −186.15 | yes |
| 0.0 | 12.781 | 0.00 | 0.000 | 0.46i | 13.771 | 85.43 | 44.24 | −54.72 | −187.84 | yes |
| 1.0 | 12.909 | 0.16 | −0.396 | 0.03i | 13.731 | 85.18 | 43.66 | −55.81 | −189.50 | yes |
| 2.0 | 13.037 | 0.62 | −0.760 | 0.05i | 13.686 | 84.90 | 42.90 | −57.23 | −191.58 | yes |
| 3.5 | 13.228 | 1.81 | −1.202 | 0.04 | 13.628 | 84.54 | 41.75 | −59.40 | −194.79 | yes |
| 5.0 | 13.420 | 3.44 | −1.506 | 0.12i | 13.582 | 84.25 | 40.85 | −61.08 | −197.26 | yes |
| 7.0 | 13.676 | 3.00 | −1.206 | 0.42i | 13.664 | 84.77 | 42.42 | −58.04 | −192.69 | no |
| 9.5 | 13.995 | 5.41 | −1.549 | 0.03 | 13.615 | 84.46 | 41.52 | −59.82 | −195.42 | no |

Modes that are imaginary or under 0.1 THz are left out of the sums, and take their entropy with them. So the fit uses the longest run of volumes round the static one in which a real lowest mode keeps a third of its frequency, the share that is left out changes by under 0.05%, the cell relaxed, and the results lie on smooth curves.

The static energy is fitted by a third-order Birch–Murnaghan curve, which gives the calculated pressures within 0.07 GPa, and the phonons' free energy by a parabola, which misses it at 300 K by at most 0.099 meV per atom. Their sum F is least at the equilibrium volume. There B = V·∂²F/∂V², α = (∂s/∂V)/B with s the entropy, and Cp = Cv + T·V·B·α².

| T (K) | Volume (Å³/atom) | B (GPa) | α volume (10⁻⁶/K) | The same to first order | Cp (J/(K mol of atoms)) |
| --- | --- | --- | --- | --- | --- |
| 0 | 12.8860 | 39.3 | 0.0 | 0.0 | 0.000 |
| 50 | 12.8955 | 38.8 | 30.7 | 21.9 | 5.865 |
| 75 | 12.9072 | 38.4 | 41.7 | 31.3 | 8.556 |
| 100 | 12.9218 | 37.8 | 49.1 | 37.5 | 10.459 |
| 125 | 12.9387 | 37.3 | 54.4 | 41.7 | 11.864 |
| 150 | 12.9569 | 36.8 | 58.4 | 44.6 | 12.989 |
| 200 | 12.9968 | 35.7 | 64.3 | 48.4 | 14.822 |
| 250 | 13.0402 | 34.5 | 69.0 | 50.8 | 16.348 |
| 300 | 13.0867 | 33.4 | 73.0 | 52.3 | 17.662 |
| 350 | 13.1359 | 32.2 | 76.7 | 53.4 | 18.801 |
| 400 | 13.1875 | 31.0 | 80.4 | 54.2 | 19.791 |
| 450 | 13.2418 | 29.8 | 84.2 | 54.8 | 20.655 |
| 500 | 13.2991 | 28.5 | 88.2 | 55.3 | 21.415 |

By 600 K the least free energy has left the volumes in the fit, and no value is given.

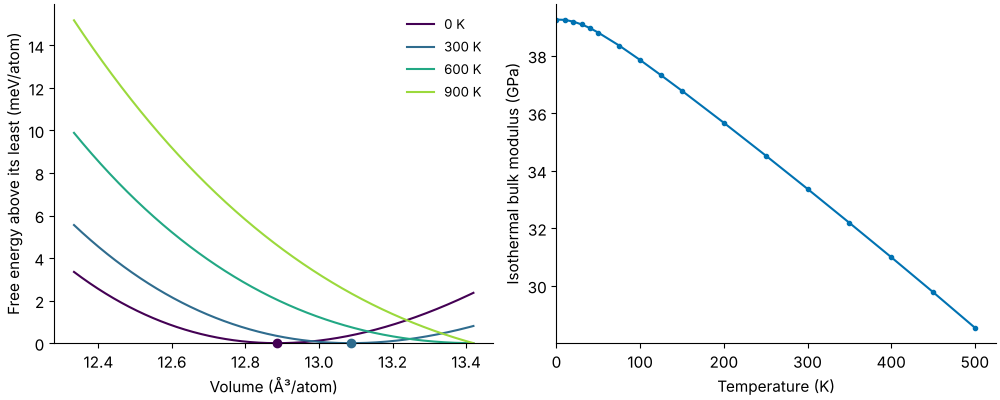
The fitted quasi-harmonic free energy of S4 against volume, each curve measured from its own lowest value, with a dot on each minimum that lies inside the range (left). The bulk modulus is the curvature at the minimum (right).

#### Error bars

The first-order calculation was repeated with a supercell of 1456 atoms, a mesh of 8×4×4 and strains of ±1.0%. Its lowest mode is 0.27i THz. At 300 K the two runs give the following.

| Run | α along a (10⁻⁶/K) | along b | along c | α volume | γ = αBV/Cv | Static B (GPa) | Cp (J/(K mol of atoms)) | Entropy (J/(K mol of atoms)) |
| --- | --- | --- | --- | --- | --- | --- | --- | --- |
| Main | 14.86 | 2.12 | 30.00 | 52.30 | 0.96 | 40.94 | 17.48 | 24.57 |
| Repeated | 17.25 | 3.42 | 21.87 | 48.73 | 0.90 | 41.04 | 17.43 | 24.59 |

The fit over volume was repeated without an outer volume.

| Fit | B (GPa) | α volume (10⁻⁶/K) |
| --- | --- | --- |
| All volumes | 33.37 | 72.98 |
| Without the smallest | 32.77 | 74.40 |
| Without the largest | 34.80 | 72.10 |

| Value | Source | Arithmetic | Change |
| --- | --- | --- | --- |
| Volume expansion, first order (10⁻⁶/K) | supercell, mesh and strain | 48.73 − 52.30 | −3.57 |
| Volume expansion, first order (10⁻⁶/K) | the two theories | 72.98 − 52.30 | 20.68 |
| Volume expansion, quasi-harmonic over volume (10⁻⁶/K) | the two theories | 52.30 − 72.98 | −20.68 |
| Volume expansion, quasi-harmonic over volume (10⁻⁶/K) | the fit's range | 74.40 − 72.98 | 1.42 |
| Grüneisen parameter, αBV/Cv | supercell, mesh and strain | 0.90 − 0.96 | −0.06 |
| Grüneisen parameter, αBV/Cv | the two theories | 20.68 × 0.0183, which is BV/Cv in 10⁶ K | 0.38 |
| Cp (J/(K mol of atoms)) | supercell, mesh and strain | 17.43 − 17.48 | −0.05 |
| Cp (J/(K mol of atoms)) | the expansion's bar | 2 × 20.99/54.75 × 0.29, which is Cp − Cv; 54.75 is the sum of the principal expansions without their signs | 0.22 |
| Vibrational entropy (J/(K mol of atoms)) | supercell, mesh and strain | 24.59 − 24.57 | 0.02 |
| Static bulk modulus (GPa) | supercell, mesh and strain | 41.04 − 40.94 | 0.10 |
| Bulk modulus, quasi-harmonic over volume (GPa) | the fit's range | 34.80 − 33.37 | 1.43 |

A value's bar is the root of the sum of the squares of its changes, and at least one in the last place that is printed.

### The polymorph's values

| At 300 K | Value | Error bar | The bar covers |
| --- | --- | --- | --- |
| Volume expansion, first order (10⁻⁶/K) | 52.3 | ±21.0 | supercell, mesh and strain; the two theories |
| Volume expansion, quasi-harmonic over volume (10⁻⁶/K) | 73.0 | ±20.7 | the two theories; the fit's range |
| Grüneisen parameter, αBV/Cv | 0.96 | ±0.38 | supercell, mesh and strain; the two theories |
| Cp (J/(K mol of atoms)) | 17.48 | ±0.23 | supercell, mesh and strain; the expansion's bar |
| Vibrational entropy (J/(K mol of atoms)) | 24.57 | ±0.02 | supercell, mesh and strain |
| Static bulk modulus (GPa) | 40.9 | ±0.1 | supercell, mesh and strain |
| Bulk modulus, quasi-harmonic over volume (GPa) | 33.4 | ±1.4 | the fit's range |
| Cp (J/(g K)) | 0.464 | ±0.006 | supercell, mesh and strain; the expansion's bar |
| Debye temperature of the hot limit, from the mean square frequency (K) | 1179 | not calculated | nothing |

The linear expansion of S4 at 300 K, to first order and in 10⁻⁶/K, is:

| Run | Along a | Along b | Along c | Least principal value | Middle | Greatest |
| --- | --- | --- | --- | --- | --- | --- |
| Main | 14.9 | 2.1 | 30.0 | −1.2 | 18.6 | 34.9 |
| Repeated with other settings | 17.2 | 3.4 | 21.9 | 3.2 | 17.2 | 28.3 |

As a test, six supercells were drawn from the harmonic phonons' own distribution of displacements, with zero-point motion. This is the rms force that the harmonic constants miss in them, as a share of the whole, at the first of 100, 300 and 600 K where it passes 40%. The test's supercell is smaller than the phonons', and has harmonic constants of its own. A large share need not shift an element's mean frequency much.

| T (K) | All atoms of S4 | N | O | Ag | In |
| --- | --- | --- | --- | --- | --- |
| 300 | 44% | 29% | 53% | 60% | 37% |

No bar covers anharmonicity beyond the quasi-harmonic level or the functional's error. For these phonons DFT's structure of S4 was relaxed afresh in the learned potential, which changed it by 1.3% in volume and up to 0.34 Å in an atom's place. The phonons are those of the result, which can differ from the search's structure too. With the force constants interpolated between the supercell's own wave vectors, S4 has imaginary modes down to 0.07i THz, which are left out of any sum that meets them. At q = (0, 0, 1/8) in the conventional cell's reciprocal axes, interpolation gives 0.07i THz, and a supercell that holds that wave vector gives 0.15 THz. So that mode is an artefact of the interpolation. In S4 44% of the rms force at 300 K isn't harmonic, so its values at that temperature and above are rough. No separate long-range electric term is added to the phonons, so the splitting of longitudinal from transverse optical modes is missing at Γ and rough near it. Values above room temperature assume that the phase survives.

## Inelastic neutron scattering of polymorph S4

The phonons here are calculated in the learned interatomic potential that was used for the structure search.

A neutron that creates a phonon loses that phonon's energy, so the scattering at each momentum transfer Q maps the spectrum. For one mode of angular frequency ω and eigenvector e, the strength is |Σ b·exp(−Q·U·Q/2)·(Q·e)/√m|²·(n + 1)·ħ/(2ω). Σ runs over the primitive cell's N atoms, b is the natural element's coherent scattering length in pymatgen's table, U the atom's mean square displacement, m its mass and n the mode's occupation. The dynamical matrix is taken at Q with the atoms' positions in its phases, so e already holds the phase factor through which the atoms interfere. S(Q, E) is the sum of the strengths in an energy bin, averaged over the directions of Q, and divided by N and by the bin's width. Modes under 0.1 THz are left out.

### Polymorph S4

The phonons are the learned potential's, from a supercell of 3172 atoms. In each of 40 shells of Q, 0.25 1/Å thick, 100 vectors were drawn at random. The table gives S(Q, E) in thousandths of fm² per meV and atom, averaged over ranges of Q in 1/Å. Empty rows are skipped. Below the optical modes the scattering comes from few of the vectors, and is the least sure. Warming fills the low modes, but its thermal factor also weakens every one-phonon line, so the warm spectrum can lie under the cold one at high energies.

| Energy (meV) | 20 K, Q 0 to 2 | 20 K, Q 2 to 4 | 20 K, Q 4 to 6 | 20 K, Q 6 to 8 | 20 K, Q 8 to 10 | 300 K, Q 2 to 10 |
| --- | --- | --- | --- | --- | --- | --- |
| 0.0 to 2.6 | 5.7 | 35.7 | 106.7 | 213.8 | 267.0 | 466.3 |
| 2.6 to 5.2 | 9.4 | 71.5 | 194.5 | 365.4 | 437.9 | 519.1 |
| 5.2 to 7.8 | 7.8 | 58.1 | 150.0 | 278.6 | 335.7 | 287.4 |
| 7.8 to 10.4 | 7.2 | 47.1 | 123.3 | 223.9 | 284.9 | 190.8 |
| 10.4 to 13.0 | 9.1 | 49.5 | 124.0 | 238.6 | 297.8 | 159.6 |
| 13.0 to 15.6 | 10.1 | 47.9 | 122.5 | 224.0 | 282.9 | 126.2 |
| 15.6 to 18.2 | 8.9 | 38.2 | 104.4 | 190.8 | 237.3 | 98.6 |
| 18.2 to 20.8 | 7.5 | 32.4 | 91.0 | 161.6 | 200.7 | 78.7 |
| 20.8 to 23.4 | 6.4 | 26.8 | 69.2 | 122.9 | 155.9 | 56.4 |
| 23.4 to 26.0 | 4.4 | 19.1 | 51.4 | 90.4 | 111.6 | 40.3 |
| 26.0 to 28.6 | 3.7 | 16.0 | 41.4 | 75.7 | 99.5 | 34.8 |
| 28.6 to 31.2 | 2.3 | 11.3 | 30.1 | 56.8 | 70.5 | 24.3 |
| 31.2 to 33.8 | 2.2 | 9.7 | 28.6 | 54.7 | 64.8 | 20.3 |
| 33.8 to 36.4 | 0.8 | 3.8 | 9.9 | 17.7 | 25.7 | 9.3 |
| 36.4 to 39.0 | 0.1 | 0.6 | 1.3 | 2.3 | 3.0 | 1.2 |
| 39.0 to 41.6 | 0.3 | 2.0 | 4.9 | 8.8 | 12.8 | 4.4 |
| 41.6 to 44.2 | 0.0 | 0.0 | 0.1 | 0.1 | 0.3 | 0.1 |
| 44.2 to 46.8 | 0.4 | 3.6 | 9.3 | 16.0 | 25.2 | 9.6 |
| 46.8 to 49.4 | 0.3 | 3.0 | 7.6 | 13.4 | 18.9 | 7.7 |
| 49.4 to 52.0 | 0.3 | 2.0 | 5.4 | 10.2 | 14.4 | 5.7 |
| 52.0 to 54.6 | 0.3 | 2.0 | 5.5 | 9.8 | 13.6 | 5.5 |
| 54.6 to 57.2 | 0.1 | 1.2 | 2.9 | 5.7 | 8.0 | 3.1 |
| 57.2 to 59.8 | 0.2 | 1.8 | 5.2 | 9.3 | 13.3 | 5.1 |
| 59.8 to 62.4 | 0.4 | 2.3 | 6.4 | 10.7 | 16.1 | 6.2 |
| 62.4 to 65.0 | 0.5 | 2.5 | 6.2 | 11.2 | 16.2 | 6.3 |
| 65.0 to 67.6 | 0.2 | 1.4 | 3.8 | 5.5 | 8.8 | 3.4 |
| 70.2 to 72.8 | 0.3 | 1.3 | 3.7 | 5.8 | 8.4 | 3.4 |
| 72.8 to 75.4 | 0.2 | 1.3 | 3.3 | 5.4 | 8.7 | 3.2 |
| 75.4 to 78.0 | 0.2 | 0.9 | 2.5 | 4.2 | 5.9 | 2.3 |
| 78.0 to 80.6 | 0.2 | 0.8 | 2.3 | 4.1 | 6.0 | 2.2 |
| 80.6 to 83.2 | 0.4 | 1.9 | 4.8 | 8.2 | 12.5 | 4.6 |
| 83.2 to 85.8 | 0.2 | 1.0 | 2.8 | 5.1 | 7.6 | 2.7 |
| 85.8 to 88.4 | 0.6 | 2.3 | 9.6 | 15.6 | 19.5 | 4.8 |
| 88.4 to 91.0 | 0.7 | 3.1 | 17.1 | 25.8 | 30.1 | 6.3 |
| 91.0 to 93.6 | 0.9 | 3.8 | 20.6 | 30.6 | 36.4 | 7.8 |
| 93.6 to 96.2 | 0.4 | 1.7 | 9.9 | 15.2 | 17.3 | 3.7 |
| 98.8 to 101.4 | 0.2 | 3.5 | 10.8 | 17.5 | 26.5 | 6.0 |
| 101.4 to 104.0 | 0.9 | 13.0 | 39.9 | 64.3 | 94.5 | 21.9 |
| 127.5 to 130.1 | 0.2 | 0.8 | 2.3 | 4.2 | 5.0 | 1.2 |
| 130.1 to 132.7 | 0.6 | 1.9 | 6.5 | 9.8 | 12.6 | 2.3 |
| 132.7 to 135.3 | 0.8 | 2.4 | 8.5 | 12.9 | 17.2 | 3.9 |
| 158.7 to 161.3 | 0.2 | 1.7 | 3.0 | 5.5 | 9.4 | 1.4 |
| 161.3 to 163.9 | 0.4 | 5.0 | 7.9 | 14.4 | 23.7 | 4.9 |
| 163.9 to 166.5 | 0.2 | 3.1 | 4.9 | 9.3 | 16.5 | 3.1 |
| 166.5 to 169.1 | 0.2 | 2.9 | 4.4 | 8.7 | 14.8 | 3.0 |
| 169.1 to 171.7 | 0.2 | 3.3 | 4.8 | 8.5 | 15.7 | 3.0 |
| 176.9 to 179.5 | 0.1 | 1.3 | 2.0 | 3.5 | 6.1 | 1.1 |
| 179.5 to 182.1 | 0.1 | 1.2 | 1.8 | 2.8 | 6.3 | 1.1 |
| 182.1 to 184.7 | 0.3 | 4.2 | 6.3 | 11.4 | 22.0 | 4.4 |
| 184.7 to 187.3 | 0.3 | 3.9 | 6.1 | 10.2 | 18.9 | 3.8 |
| 187.3 to 189.9 | 0.2 | 2.5 | 3.6 | 6.4 | 12.1 | 2.5 |
| 189.9 to 192.5 | 0.1 | 2.1 | 2.9 | 5.5 | 10.3 | 2.0 |
| 192.5 to 195.1 | 0.0 | 0.0 | 0.0 | 0.0 | 0.1 | 0.0 |

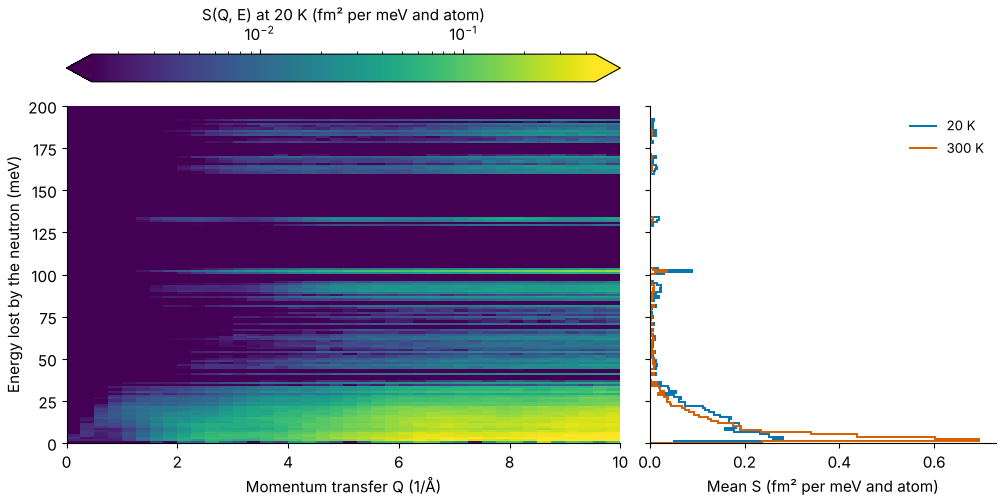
The coherent one-phonon scattering by a powder of S4 at 20 K (left, on a logarithmic scale), and its mean over Q from 2 to 10 1/Å at two temperatures (right). The speckle comes from sampling 100 vectors in each shell of Q.

These are the peaks of the mean spectrum at 20 K. A peak is a bin, 1.30 meV wide, that stands over three combined standard errors above the dip between it and any higher one. The search starts after the first bin that lies wholly above 0.1 THz, and at most the ten highest are listed. The spectrum is highest at 3.3 meV, with S = 0.2822 ±0.0056, but that bin doesn't pass this test, so the table omits it.

| Energy (meV) | THz | S (fm² per meV and atom) | Standard error of S over ten batches of directions |
| --- | --- | --- | --- |
| 11.1 | 2.67 | 0.1879 | ±0.0018 |
| 26.7 | 6.45 | 0.0651 | ±0.0007 |
| 30.6 | 7.39 | 0.0546 | ±0.0008 |
| 35.8 | 8.65 | 0.0242 | ±0.0004 |
| 46.2 | 11.16 | 0.0145 | ±0.0003 |
| 86.5 | 20.91 | 0.0197 | ±0.0001 |
| 90.4 | 21.86 | 0.0245 | ±0.0004 |
| 102.1 | 24.69 | 0.0893 | ±0.0012 |
| 133.3 | 32.24 | 0.0205 | ±0.0002 |
| 163.2 | 39.47 | 0.0147 | ±0.0003 |

### Limits

As a test, six supercells were drawn from the harmonic phonons' own distribution of displacements, with zero-point motion. This is the rms force that the harmonic constants miss in them, as a share of the whole, at the first of 100, 300 and 600 K where it passes 40%. The test's supercell is smaller than the phonons', and has harmonic constants of its own. A large share need not shift an element's mean frequency much.

| T (K) | All atoms of S4 | N | O | Ag | In |
| --- | --- | --- | --- | --- | --- |
| 300 | 44% | 29% | 53% | 60% | 37% |

The bars cover the sampling alone. Incoherent scattering, absorption, scattering by several phonons and the modes' widths are left out, as is which Q and E an instrument can reach. For these phonons DFT's structure of S4 was relaxed afresh in the learned potential, which changed it by 1.3% in volume and up to 0.34 Å in an atom's place. The phonons are those of the result, which can differ from the search's structure too. With the force constants interpolated between the supercell's own wave vectors, S4 has imaginary modes down to 0.07i THz, which are left out of any sum that meets them. At q = (0, 0, 1/8) in the conventional cell's reciprocal axes, interpolation gives 0.07i THz, and a supercell that holds that wave vector gives 0.15 THz. So that mode is an artefact of the interpolation. In S4 44% of the rms force at 300 K isn't harmonic, so its values at that temperature and above are rough. No separate long-range electric term is added to the phonons, so the splitting of longitudinal from transverse optical modes is missing at Γ and rough near it. Neutrons are strongly absorbed by natural In, and that absorption is left out.

## Powder patterns and thermal motion of polymorph S4

DFT here is VASP in r²SCAN+rVV10.

The phonons here are calculated in the learned interatomic potential that was used for the structure search.

A powder pattern is how a laboratory would recognise the phase. The lines' places follow from the cell by Bragg's law, λ = 2d sin θ, and their strengths from the structure factor F = Σ f·exp(−2π² g·U·g)·exp(2πi g·r), summed over the atoms. Here g is the reciprocal vector of length 1/d, r an atom's place, U its tensor of mean square displacements, and f its scattering strength. For X-rays f starts at the atomic number and falls with sin θ/λ, and for neutrons it's a fixed length, which doesn't grow with the atomic number. Both come from standard tables for neutral, natural atoms. The wavelength is set to λ = 1.5406 Å (copper Kα₁) throughout.

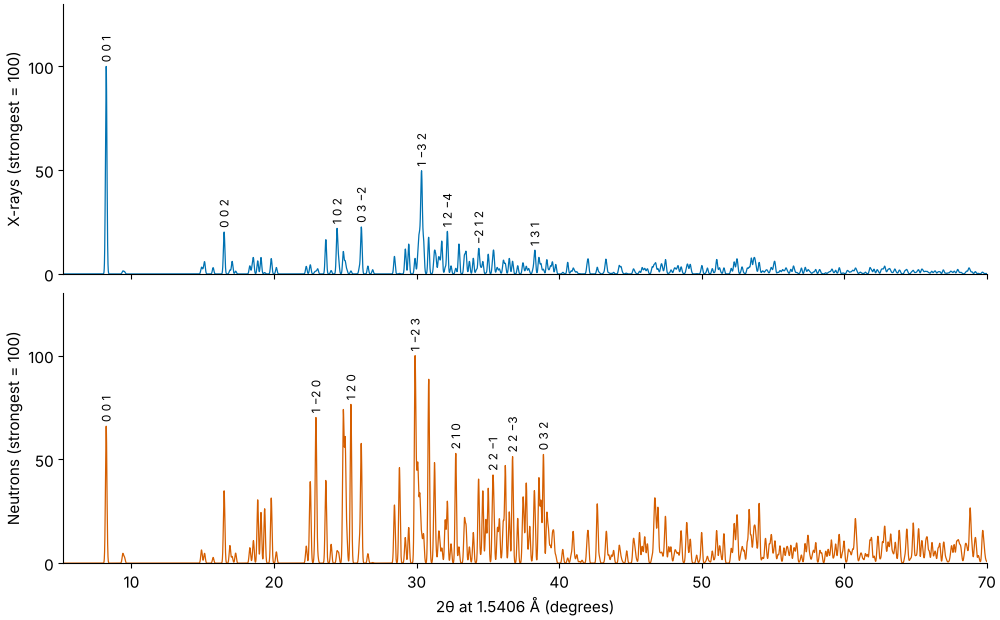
The calculated powder pattern of S4, for X-rays (top) and neutrons (bottom). Lines are given a full width of 0.12°, and some strong peaks are labelled, in the conventional cell of S4, by the reflection that adds the most at their top.

### Polymorph S4

DFT's static cell, in P1, has a = 5.967, b = 10.366 and c = 11.890 Å, with α = 114.7°, β = 99.2° and γ = 91.7°. The thermal strain comes from the learned potential's phonons in twelve strained cells. To first order it is the elastic compliance times Σ E·γ/V, where E is a mode's energy with its zero-point part, γ its Grüneisen tensor and V the volume. At 300 K that gives 0.55%, 0.23% and 1.02% along a, b and c. The cell then has a = 6.000, b = 10.389 and c = 12.010 Å, with α = 114.5°, β = 99.2° and γ = 91.5°, which is 2.0% larger in volume. The fractional coordinates are left as DFT's.

#### Thermal motion

An atom of mass m has U = Σ E·e·e*/(m·ω²), averaged over the mesh's wave vectors and summed over the branches, where E is a mode's energy with its zero-point part and e the atom's part of its eigenvector. These come from the learned potential's harmonic phonons, on a mesh of 10×6×6. A finite mesh misses a little of the longest waves' motion. At 300 K the distinct sites have the following, in Å², with B = 8π²U for the mean.

| Element and Wyckoff letter | x | y | z | Least U | Middle | Greatest | Mean U | B |
| --- | --- | --- | --- | --- | --- | --- | --- | --- |
| N a | 0.4987 | 0.1096 | 0.5145 | 0.0131 | 0.0182 | 0.0320 | 0.0211 | 1.67 |
| N a | 0.6056 | 0.1593 | 0.9102 | 0.0129 | 0.0169 | 0.0242 | 0.0180 | 1.42 |
| N a | 0.1335 | 0.1820 | 0.9757 | 0.0126 | 0.0169 | 0.0276 | 0.0190 | 1.50 |
| N a | 0.0275 | 0.8291 | 0.5223 | 0.0137 | 0.0220 | 0.0471 | 0.0276 | 2.18 |
| N a | 0.3040 | 0.6025 | 0.5695 | 0.0167 | 0.0205 | 0.0503 | 0.0292 | 2.30 |
| N a | 0.3094 | 0.6077 | 0.9485 | 0.0177 | 0.0180 | 0.0225 | 0.0194 | 1.53 |
| N a | 0.8089 | 0.8025 | 0.8895 | 0.0126 | 0.0199 | 0.0396 | 0.0240 | 1.90 |
| N a | 0.8048 | 0.3780 | 0.6960 | 0.0165 | 0.0241 | 0.0290 | 0.0232 | 1.83 |
| O a | 0.8970 | 0.6709 | 0.1509 | 0.0078 | 0.0092 | 0.0158 | 0.0109 | 0.86 |
| O a | 0.5322 | 0.1507 | 0.4300 | 0.0135 | 0.0196 | 0.0358 | 0.0230 | 1.81 |
| O a | 0.5754 | 0.0240 | 0.1474 | 0.0067 | 0.0095 | 0.0231 | 0.0131 | 1.04 |
| O a | 0.5428 | 0.1277 | 0.7970 | 0.0169 | 0.0252 | 0.0383 | 0.0268 | 2.12 |
| O a | 0.3061 | 0.1144 | 0.5438 | 0.0193 | 0.0253 | 0.0762 | 0.0403 | 3.18 |
| O a | 0.3561 | 0.7258 | 0.0498 | 0.0172 | 0.0235 | 0.0351 | 0.0253 | 1.99 |
| O a | 0.6614 | 0.0706 | 0.5660 | 0.0161 | 0.0385 | 0.0542 | 0.0363 | 2.86 |
| O a | 0.5808 | 0.2812 | 0.9938 | 0.0202 | 0.0216 | 0.0302 | 0.0240 | 1.89 |
| O a | 0.5925 | 0.8343 | 0.2947 | 0.0081 | 0.0083 | 0.0165 | 0.0110 | 0.87 |
| O a | 0.1016 | 0.9469 | 0.2625 | 0.0070 | 0.0081 | 0.0225 | 0.0125 | 0.99 |
| O a | 0.0745 | 0.2983 | 0.0522 | 0.0171 | 0.0261 | 0.0361 | 0.0265 | 2.09 |
| O a | 0.1599 | 0.7849 | 0.4442 | 0.0160 | 0.0391 | 0.1009 | 0.0520 | 4.11 |
| O a | 0.0950 | 0.1476 | 0.8625 | 0.0163 | 0.0308 | 0.0420 | 0.0297 | 2.35 |
| O a | 0.0849 | 0.9273 | 0.6261 | 0.0180 | 0.0344 | 0.0719 | 0.0414 | 3.27 |
| O a | 0.9312 | 0.8535 | 0.0000 | 0.0130 | 0.0198 | 0.0527 | 0.0285 | 2.25 |
| O a | 0.8259 | 0.7616 | 0.4901 | 0.0172 | 0.0347 | 0.0603 | 0.0374 | 2.95 |
| O a | 0.0269 | 0.2179 | 0.2627 | 0.0072 | 0.0084 | 0.0278 | 0.0144 | 1.14 |
| O a | 0.5027 | 0.6388 | 0.5634 | 0.0238 | 0.0379 | 0.0501 | 0.0373 | 2.94 |
| O a | 0.3634 | 0.5765 | 0.2529 | 0.0065 | 0.0078 | 0.0282 | 0.0142 | 1.12 |
| O a | 0.3908 | 0.4993 | 0.9515 | 0.0207 | 0.0374 | 0.0557 | 0.0379 | 2.99 |
| O a | 0.2009 | 0.4828 | 0.4853 | 0.0165 | 0.0402 | 0.0463 | 0.0343 | 2.71 |
| O a | 0.6938 | 0.0724 | 0.9480 | 0.0149 | 0.0234 | 0.0473 | 0.0285 | 2.25 |
| O a | 0.2035 | 0.6780 | 0.6518 | 0.0167 | 0.0332 | 0.1085 | 0.0528 | 4.17 |
| O a | 0.1896 | 0.6063 | 0.8541 | 0.0172 | 0.0292 | 0.0679 | 0.0381 | 3.01 |
| O a | 0.4775 | 0.3013 | 0.2832 | 0.0073 | 0.0084 | 0.0192 | 0.0116 | 0.92 |
| O a | 0.8556 | 0.4544 | 0.2591 | 0.0064 | 0.0087 | 0.0487 | 0.0213 | 1.68 |
| O a | 0.8860 | 0.8171 | 0.8041 | 0.0138 | 0.0299 | 0.0659 | 0.0365 | 2.89 |
| O a | 0.9281 | 0.3694 | 0.6165 | 0.0212 | 0.0282 | 0.0438 | 0.0310 | 2.45 |
| O a | 0.6160 | 0.7402 | 0.8708 | 0.0236 | 0.0359 | 0.0585 | 0.0393 | 3.11 |
| O a | 0.8900 | 0.3450 | 0.7843 | 0.0184 | 0.0262 | 0.0413 | 0.0286 | 2.26 |
| O a | 0.2338 | 0.1019 | 0.0199 | 0.0157 | 0.0210 | 0.0433 | 0.0267 | 2.10 |
| O a | 0.6107 | 0.4153 | 0.6879 | 0.0275 | 0.0385 | 0.0534 | 0.0398 | 3.14 |
| Ag a | 0.6059 | 0.8922 | 0.6598 | 0.0199 | 0.0281 | 0.0660 | 0.0380 | 3.00 |
| Ag a | 0.9341 | 0.1458 | 0.4189 | 0.0137 | 0.0357 | 0.0687 | 0.0394 | 3.11 |
| Ag a | 0.2988 | 0.8708 | 0.8726 | 0.0183 | 0.0255 | 0.0846 | 0.0428 | 3.38 |
| Ag a | 0.2772 | 0.2937 | 0.7501 | 0.0226 | 0.0314 | 0.0475 | 0.0338 | 2.67 |
| Ag a | 0.7516 | 0.4436 | 0.4631 | 0.0190 | 0.0257 | 0.0429 | 0.0292 | 2.31 |
| Ag a | 0.8402 | 0.4783 | 0.9779 | 0.0151 | 0.0320 | 0.0485 | 0.0318 | 2.51 |
| In a | 0.7110 | 0.6369 | 0.2793 | 0.0057 | 0.0072 | 0.0182 | 0.0104 | 0.82 |
| In a | 0.7560 | 0.8638 | 0.1609 | 0.0058 | 0.0082 | 0.0184 | 0.0108 | 0.85 |
| In a | 0.3021 | 0.0960 | 0.2371 | 0.0061 | 0.0071 | 0.0221 | 0.0118 | 0.93 |
| In a | 0.7139 | 0.2297 | 0.1665 | 0.0071 | 0.0081 | 0.0160 | 0.0104 | 0.82 |
| In a | 0.1990 | 0.4165 | 0.2779 | 0.0061 | 0.0066 | 0.0232 | 0.0120 | 0.95 |
| In a | 0.2435 | 0.7576 | 0.2405 | 0.0056 | 0.0074 | 0.0222 | 0.0117 | 0.92 |

| T (K) | Mean U of N | Mean U of O | Mean U of Ag | Mean U of In |
| --- | --- | --- | --- | --- |
| 0 | 0.0036 | 0.0053 | 0.0031 | 0.0014 |
| 100 | 0.0087 | 0.0112 | 0.0123 | 0.0040 |
| 200 | 0.0156 | 0.0200 | 0.0240 | 0.0075 |
| 300 | 0.0227 | 0.0291 | 0.0358 | 0.0112 |
| 400 | 0.0299 | 0.0384 | 0.0477 | 0.0148 |
| 600 | 0.0443 | 0.0571 | 0.0715 | 0.0222 |
| 900 | 0.0662 | 0.0853 | 0.1072 | 0.0332 |

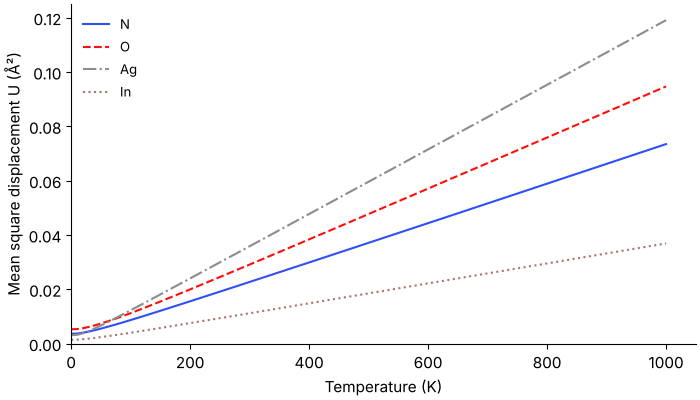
The harmonic mean square displacement along one direction in S4, averaged over directions and over each element's atoms. What remains at 0 K is zero-point motion.

#### The strongest X-ray line, worked through

For 0 0 1, d = 10.7360 Å, so 2θ = 8.23° and sin θ/λ = 0.0466 per Å. Each element's sum is over its atoms in the calculated cell of 52, and holds their phases and thermal factors.

| Element | f (electrons) | Sum, real part | Imaginary part |
| --- | --- | --- | --- |
| N | 6.80 | 0.322 | −3.231 |
| O | 7.82 | 0.994 | −0.768 |
| Ag | 46.25 | −0.700 | −1.966 |
| In | 48.11 | 0.813 | 5.656 |

Adding f times each sum gives |F| = 154.1 electrons. The line's strength is |F|² times the number of equivalent reflections, 2, times the Lorentz and polarisation factor (1 + cos²2θ)/(sin²θ·cos θ) = 385.5. Neutrons have the same form without the factor 1 + cos²2θ.

#### Lines

From 2θ = 3.1° to 70°, 478 distinct reflections reach 1% of the strongest for X-rays or for neutrons. These are the 150 strongest. Reflections that overlap are listed apart.

| h k l | d (Å) | 2θ (°) | Equivalents | X-ray F (electrons) | X-ray strength (strongest = 100) | Neutron F (fm) | Neutron strength (strongest = 100) |
| --- | --- | --- | --- | --- | --- | --- | --- |
| 0 0 1 | 10.7360 | 8.23 | 2 | 154.1 | 100.0 | 24.7 | 73.4 |
| 0 1 1 | 5.9357 | 14.91 | 2 | 49.6 | 3.1 | 13.8 | 7.0 |
| 0 0 2 | 5.3680 | 16.50 | 2 | 140.1 | 20.2 | 35.7 | 38.8 |
| 1 −1 0 | 5.2398 | 16.91 | 2 | 43.6 | 1.9 | 18.0 | 9.4 |
| 1 −1 1 | 4.8433 | 18.30 | 2 | 68.5 | 3.9 | 18.3 | 8.3 |
| 1 1 0 | 4.7775 | 18.56 | 2 | 92.3 | 6.9 | 22.2 | 11.9 |
| 0 2 0 | 4.7025 | 18.86 | 2 | 89.8 | 6.3 | 38.1 | 33.9 |
| 0 2 −2 | 4.6465 | 19.09 | 2 | 101.8 | 7.9 | 34.5 | 27.1 |
| −1 1 1 | 4.5850 | 19.34 | 2 | 29.6 | 0.7 | 36.2 | 29.1 |
| 1 1 −2 | 4.4790 | 19.81 | 2 | 102.5 | 7.4 | 40.5 | 34.9 |
| 0 1 2 | 3.9900 | 22.26 | 2 | 81.1 | 3.6 | 23.2 | 9.1 |
| 0 1 −3 | 3.9472 | 22.51 | 2 | 44.3 | 1.1 | 28.9 | 13.9 |
| 1 −2 1 | 3.9391 | 22.55 | 2 | 82.3 | 3.7 | 45.2 | 33.7 |
| 1 −2 0 | 3.8737 | 22.94 | 2 | 35.7 | 0.7 | 67.1 | 72.0 |
| 1 2 −2 | 3.7621 | 23.63 | 2 | 111.6 | 6.1 | 42.2 | 26.9 |
| 0 2 1 | 3.7608 | 23.64 | 2 | 146.2 | 10.5 | 34.1 | 17.6 |
| 0 2 −3 | 3.7039 | 24.01 | 2 | 59.0 | 1.6 | 26.2 | 10.1 |
| 1 0 2 | 3.6422 | 24.42 | 2 | 216.2 | 21.4 | 20.8 | 6.1 |
| 0 0 3 | 3.5787 | 24.86 | 2 | 155.2 | 10.6 | 76.3 | 79.6 |
| 1 1 −3 | 3.5603 | 24.99 | 2 | 116.2 | 5.9 | 68.4 | 63.4 |
| 1 −2 2 | 3.5443 | 25.11 | 2 | 67.4 | 2.0 | 33.1 | 14.7 |
| 1 2 0 | 3.5045 | 25.40 | 2 | 58.5 | 1.4 | 80.4 | 85.0 |
| 0 3 −1 | 3.4256 | 25.99 | 2 | 85.9 | 3.0 | 28.1 | 9.9 |
| 0 3 −2 | 3.4092 | 26.12 | 2 | 195.8 | 15.2 | 70.9 | 62.6 |
| −1 2 1 | 3.4062 | 26.14 | 2 | 140.8 | 7.9 | 9.8 | 1.2 |
| 0 3 0 | 3.1350 | 28.45 | 2 | 159.8 | 8.4 | 54.3 | 31.2 |
| 0 3 −3 | 3.0977 | 28.80 | 2 | 30.3 | 0.3 | 70.4 | 51.2 |
| 1 −1 3 | 3.0557 | 29.20 | 2 | 79.5 | 2.0 | 27.8 | 7.8 |
| 1 1 2 | 3.0544 | 29.21 | 2 | 179.6 | 10.1 | 24.4 | 6.0 |
| 1 −3 1 | 3.0306 | 29.45 | 2 | 216.4 | 14.4 | 43.8 | 19.0 |
| 1 −2 3 | 2.9865 | 29.89 | 2 | 124.1 | 4.6 | 101.9 | 100.0 |
| 1 2 1 | 2.9770 | 29.99 | 2 | 10.3 | 0.0 | 55.8 | 29.8 |
| 0 2 2 | 2.9678 | 30.09 | 2 | 153.8 | 6.9 | 68.7 | 45.0 |
| 1 3 −2 | 2.9608 | 30.16 | 2 | 198.4 | 11.5 | 29.1 | 8.0 |
| 0 1 3 | 2.9540 | 30.23 | 2 | 198.9 | 11.5 | 58.1 | 31.8 |
| 2 0 0 | 2.9456 | 30.32 | 2 | 287.8 | 23.9 | 25.7 | 6.2 |
| 1 −3 2 | 2.9408 | 30.37 | 2 | 329.2 | 31.2 | 32.8 | 10.1 |
| 0 1 −4 | 2.9296 | 30.49 | 2 | 223.5 | 14.3 | 39.6 | 14.6 |
| 2 −1 0 | 2.8968 | 30.84 | 2 | 56.8 | 0.9 | 72.9 | 48.3 |
| 1 3 −1 | 2.8966 | 30.84 | 2 | 243.0 | 16.4 | 53.2 | 25.7 |
| 1 −3 0 | 2.8931 | 30.88 | 2 | 39.2 | 0.4 | 58.5 | 31.0 |
| −1 1 3 | 2.8640 | 31.20 | 2 | 92.8 | 2.3 | 29.9 | 7.9 |
| 2 1 −1 | 2.8589 | 31.26 | 2 | 182.0 | 9.0 | 74.2 | 48.7 |
| −1 2 2 | 2.8503 | 31.36 | 2 | 167.2 | 7.5 | 24.3 | 5.2 |
| 1 0 3 | 2.8319 | 31.57 | 2 | 122.3 | 4.0 | 35.7 | 11.1 |
| 2 0 −2 | 2.8147 | 31.77 | 2 | 220.8 | 12.7 | 0.8 | 0.0 |
| 1 3 −3 | 2.8137 | 31.78 | 2 | 105.8 | 2.9 | 30.3 | 7.9 |
| 2 1 −2 | 2.7938 | 32.01 | 2 | 108.1 | 3.0 | 51.9 | 22.9 |
| 1 2 −4 | 2.7811 | 32.16 | 2 | 283.7 | 20.5 | 62.6 | 32.9 |
| 2 −1 1 | 2.7597 | 32.42 | 2 | 124.5 | 3.9 | 35.3 | 10.3 |
| 2 1 0 | 2.7323 | 32.75 | 2 | 105.2 | 2.7 | 85.1 | 58.8 |
| 2 0 1 | 2.7137 | 32.98 | 2 | 187.4 | 8.5 | 21.5 | 3.7 |
| 0 0 4 | 2.6840 | 33.36 | 2 | 188.8 | 8.4 | 53.7 | 22.6 |
| 1 −3 3 | 2.6751 | 33.47 | 2 | 201.4 | 9.5 | 31.1 | 7.5 |
| 0 3 −4 | 2.6751 | 33.47 | 2 | 53.9 | 0.7 | 37.8 | 11.1 |
| 1 3 0 | 2.6570 | 33.71 | 2 | 162.3 | 6.0 | 33.6 | 8.7 |
| 1 0 −4 | 2.6362 | 33.98 | 2 | 182.9 | 7.6 | 46.5 | 16.4 |
| −2 1 2 | 2.6087 | 34.35 | 2 | 206.4 | 9.4 | 76.8 | 43.8 |
| 2 −2 1 | 2.5869 | 34.65 | 2 | 164.9 | 5.9 | 72.6 | 38.6 |
| 2 1 −3 | 2.5715 | 34.86 | 2 | 41.5 | 0.4 | 56.7 | 23.2 |
| 2 2 −2 | 2.5598 | 35.03 | 2 | 212.1 | 9.5 | 74.7 | 40.0 |
| 2 2 −1 | 2.5379 | 35.34 | 2 | 159.1 | 5.2 | 72.2 | 36.8 |
| 1 3 −4 | 2.5326 | 35.41 | 2 | 208.8 | 9.0 | 42.7 | 12.8 |
| 0 4 −1 | 2.5322 | 35.42 | 2 | 44.1 | 0.4 | 42.6 | 12.7 |
| 0 4 −3 | 2.5146 | 35.68 | 2 | 94.1 | 1.8 | 50.7 | 17.8 |
| −2 2 1 | 2.5054 | 35.81 | 2 | 109.2 | 2.4 | 58.1 | 23.2 |
| 1 2 2 | 2.4876 | 36.08 | 2 | 148.5 | 4.4 | 52.6 | 18.8 |
| 2 1 1 | 2.4777 | 36.23 | 2 | 154.9 | 4.7 | 87.5 | 51.6 |
| 1 −1 4 | 2.4591 | 36.51 | 2 | 188.7 | 6.9 | 59.9 | 23.8 |
| 2 2 −3 | 2.4447 | 36.73 | 2 | 179.3 | 6.1 | 93.2 | 57.1 |
| 2 −2 2 | 2.4217 | 37.09 | 2 | 145.6 | 3.9 | 60.9 | 23.9 |
| 0 2 3 | 2.3993 | 37.45 | 2 | 110.5 | 2.2 | 61.5 | 24.0 |
| 1 −4 2 | 2.3954 | 37.52 | 2 | 95.7 | 1.7 | 52.4 | 17.4 |
| 2 2 0 | 2.3887 | 37.62 | 2 | 57.1 | 0.6 | 33.6 | 7.1 |
| 1 −4 1 | 2.3842 | 37.70 | 2 | 139.2 | 3.5 | 80.1 | 40.2 |
| 0 2 −5 | 2.3696 | 37.94 | 2 | 44.2 | 0.3 | 54.3 | 18.3 |
| 0 4 0 | 2.3512 | 38.25 | 2 | 132.3 | 3.0 | 66.9 | 27.3 |
| 1 3 1 | 2.3475 | 38.31 | 2 | 228.5 | 9.1 | 45.7 | 12.7 |
| 0 1 4 | 2.3330 | 38.56 | 2 | 97.8 | 1.6 | 40.6 | 9.9 |
| 1 4 −3 | 2.3316 | 38.58 | 2 | 190.3 | 6.2 | 75.7 | 34.5 |
| 0 4 −4 | 2.3233 | 38.73 | 2 | 152.5 | 3.9 | 70.1 | 29.3 |
| −2 1 3 | 2.3134 | 38.90 | 2 | 71.9 | 0.9 | 41.5 | 10.2 |
| 0 3 2 | 2.3133 | 38.90 | 2 | 83.7 | 1.2 | 88.9 | 46.8 |
| 1 1 −5 | 2.3000 | 39.13 | 2 | 202.7 | 6.8 | 65.8 | 25.4 |
| 1 −4 3 | 2.2943 | 39.24 | 2 | 43.7 | 0.3 | 40.2 | 9.4 |
| 1 0 4 | 2.2860 | 39.38 | 2 | 137.2 | 3.1 | 38.3 | 8.5 |
| −1 3 2 | 2.2779 | 39.53 | 2 | 171.7 | 4.8 | 38.8 | 8.7 |
| 1 4 −1 | 2.2726 | 39.63 | 2 | 40.4 | 0.3 | 50.6 | 14.7 |
| 2 0 −4 | 2.2001 | 40.99 | 2 | 134.9 | 2.7 | 52.1 | 14.6 |
| 1 0 −5 | 2.1514 | 41.96 | 2 | 155.2 | 3.4 | 43.0 | 9.6 |
| −2 3 1 | 2.1475 | 42.04 | 2 | 177.3 | 4.4 | 44.5 | 10.2 |
| 1 −4 4 | 2.1175 | 42.67 | 2 | 98.7 | 1.3 | 52.6 | 13.9 |
| 0 4 1 | 2.1168 | 42.68 | 2 | 118.4 | 1.9 | 60.0 | 18.0 |
| 2 −4 1 | 1.9861 | 45.64 | 2 | 88.7 | 0.9 | 52.4 | 12.3 |
| 1 2 −6 | 1.9713 | 46.00 | 2 | 120.3 | 1.7 | 53.0 | 12.4 |
| 3 0 0 | 1.9638 | 46.19 | 2 | 96.6 | 1.1 | 44.8 | 8.8 |
| 2 −2 4 | 1.9435 | 46.70 | 2 | 118.8 | 1.6 | 73.3 | 23.1 |
| 1 −5 1 | 1.9405 | 46.78 | 2 | 197.4 | 4.3 | 66.0 | 18.6 |
| 1 3 −6 | 1.9347 | 46.92 | 2 | 73.1 | 0.6 | 48.7 | 10.1 |
| 2 4 −3 | 1.9340 | 46.94 | 2 | 26.1 | 0.1 | 58.8 | 14.7 |
| 2 1 3 | 1.9145 | 47.45 | 2 | 156.2 | 2.6 | 47.7 | 9.5 |
| 1 0 5 | 1.9056 | 47.69 | 2 | 46.5 | 0.2 | 45.1 | 8.4 |
| 1 5 −4 | 1.9001 | 47.83 | 2 | 114.1 | 1.4 | 44.1 | 8.0 |
| −1 4 2 | 1.8733 | 48.56 | 2 | 98.5 | 1.0 | 50.3 | 10.2 |
| 2 4 −1 | 1.8605 | 48.92 | 2 | 116.1 | 1.4 | 54.7 | 11.9 |
| 0 5 −5 | 1.8586 | 48.97 | 2 | 126.3 | 1.6 | 54.0 | 11.6 |
| 3 −2 1 | 1.8505 | 49.20 | 2 | 170.6 | 2.9 | 44.4 | 7.7 |
| 3 2 −3 | 1.8228 | 50.00 | 2 | 151.6 | 2.2 | 62.8 | 15.1 |
| −2 3 3 | 1.7876 | 51.05 | 2 | 223.3 | 4.5 | 60.4 | 13.5 |
| −2 1 5 | 1.7712 | 51.56 | 2 | 175.8 | 2.7 | 65.1 | 15.4 |
| 2 1 −6 | 1.7550 | 52.07 | 2 | 173.5 | 2.6 | 45.4 | 7.4 |
| 3 2 −4 | 1.7485 | 52.28 | 2 | 219.9 | 4.2 | 64.3 | 14.7 |
| 3 −3 1 | 1.7432 | 52.45 | 2 | 179.3 | 2.7 | 50.9 | 9.2 |
| 1 5 0 | 1.7410 | 52.52 | 2 | 168.8 | 2.4 | 53.1 | 9.9 |
| 2 2 3 | 1.7166 | 53.32 | 2 | 131.4 | 1.4 | 65.9 | 15.0 |
| 2 −5 1 | 1.7163 | 53.33 | 2 | 139.7 | 1.6 | 61.5 | 13.0 |
| 0 6 −2 | 1.7128 | 53.45 | 2 | 193.8 | 3.1 | 53.3 | 9.7 |
| 0 5 −6 | 1.7077 | 53.63 | 2 | 179.5 | 2.6 | 50.9 | 8.8 |
| 0 6 −4 | 1.7046 | 53.73 | 2 | 218.4 | 3.9 | 53.6 | 9.8 |
| 2 −3 5 | 1.7024 | 53.80 | 2 | 172.4 | 2.4 | 48.6 | 8.0 |
| 3 −3 2 | 1.6959 | 54.03 | 2 | 208.8 | 3.5 | 90.6 | 27.6 |
| 0 2 −7 | 1.6838 | 54.45 | 2 | 100.2 | 0.8 | 50.7 | 8.6 |
| −3 2 3 | 1.6726 | 54.84 | 2 | 155.4 | 1.9 | 47.5 | 7.4 |
| 3 3 −4 | 1.6641 | 55.15 | 2 | 138.3 | 1.5 | 47.1 | 7.2 |
| 1 −6 4 | 1.6340 | 56.25 | 2 | 153.6 | 1.7 | 47.1 | 7.0 |
| 1 −5 6 | 1.6037 | 57.42 | 2 | 81.8 | 0.5 | 48.5 | 7.2 |
| 2 5 −1 | 1.6020 | 57.48 | 2 | 152.8 | 1.6 | 57.0 | 9.9 |
| 3 3 −5 | 1.5887 | 58.01 | 2 | 146.4 | 1.5 | 55.9 | 9.4 |
| 0 6 0 | 1.5675 | 58.87 | 2 | 88.9 | 0.5 | 49.0 | 7.1 |
| 0 6 −6 | 1.5488 | 59.65 | 2 | 177.2 | 2.0 | 61.1 | 10.8 |
| 1 4 3 | 1.5409 | 59.99 | 2 | 52.4 | 0.2 | 61.8 | 10.9 |
| 3 2 2 | 1.5239 | 60.73 | 2 | 108.7 | 0.7 | 55.4 | 8.6 |
| 3 2 −6 | 1.5225 | 60.79 | 2 | 189.8 | 2.2 | 79.9 | 17.9 |
| 4 0 −1 | 1.4975 | 61.91 | 2 | 121.7 | 0.9 | 63.2 | 10.9 |
| 2 4 2 | 1.4885 | 62.33 | 2 | 90.9 | 0.5 | 58.1 | 9.1 |
| −2 5 2 | 1.4810 | 62.68 | 2 | 94.0 | 0.5 | 55.9 | 8.4 |
| 4 0 0 | 1.4728 | 63.07 | 2 | 105.7 | 0.6 | 52.1 | 7.2 |
| 1 4 −8 | 1.4690 | 63.25 | 2 | 88.9 | 0.4 | 61.4 | 10.0 |
| 4 0 −3 | 1.4619 | 63.59 | 2 | 113.8 | 0.7 | 53.2 | 7.4 |
| −2 3 5 | 1.4457 | 64.39 | 2 | 124.9 | 0.8 | 52.3 | 7.1 |
| 1 1 −8 | 1.4368 | 64.84 | 2 | 130.1 | 0.9 | 67.1 | 11.5 |
| 4 2 −2 | 1.4294 | 65.22 | 2 | 129.0 | 0.9 | 53.9 | 7.4 |
| −4 1 3 | 1.4291 | 65.23 | 2 | 121.1 | 0.8 | 60.5 | 9.3 |
| −4 2 2 | 1.4178 | 65.82 | 2 | 66.4 | 0.2 | 53.6 | 7.2 |
| 2 −6 5 | 1.4113 | 66.16 | 2 | 102.1 | 0.5 | 61.1 | 9.3 |
| 1 −7 5 | 1.4011 | 66.70 | 2 | 107.6 | 0.6 | 61.3 | 9.2 |
| 1 6 1 | 1.3828 | 67.71 | 2 | 102.8 | 0.5 | 57.2 | 7.9 |
| 4 3 −3 | 1.3629 | 68.83 | 2 | 155.9 | 1.1 | 106.4 | 26.6 |
| 4 3 −2 | 1.3559 | 69.24 | 2 | 81.8 | 0.3 | 57.4 | 7.7 |
| 3 5 −6 | 1.3474 | 69.74 | 2 | 92.7 | 0.4 | 61.0 | 8.6 |

### Limits

As a test, six supercells were drawn from the harmonic phonons' own distribution of displacements, with zero-point motion. This is the rms force that the harmonic constants miss in them, as a share of the whole, at the first of 100, 300 and 600 K where it passes 40%. The test's supercell is smaller than the phonons', and has harmonic constants of its own. A large share need not shift an element's mean frequency much.

| T (K) | All atoms of S4 | N | O | Ag | In |
| --- | --- | --- | --- | --- | --- |
| 300 | 44% | 29% | 53% | 60% | 37% |

Texture, absorption, anomalous scattering and diffuse scattering are left out. The peaks' angles have no error bar, since the learned potential's relaxed structure is too far from DFT's for their lines to be compared. Neutrons are strongly absorbed by natural In, and that absorption is left out. For these phonons DFT's structure of S4 was relaxed afresh in the learned potential, which changed it by 1.3% in volume and up to 0.34 Å in an atom's place. Only the thermal motion and expansion come from the result, which can differ from the search's structure too. With the force constants interpolated between the supercell's own wave vectors, S4 has imaginary modes down to 0.07i THz, which are left out of any sum that meets them. At q = (0, 0, 1/8) in the conventional cell's reciprocal axes, interpolation gives 0.07i THz, and a supercell that holds that wave vector gives 0.15 THz. So that mode is an artefact of the interpolation. In S4 44% of the rms force at 300 K isn't harmonic, so its values at that temperature and above are rough. No separate long-range electric term is added to the phonons, so the splitting of longitudinal from transverse optical modes is missing at Γ and rough near it.

## Local structure and the atoms' vibrations of polymorph S4

The phonons here are calculated in the learned interatomic potential that was used for the structure search.

Total scattering and X-ray absorption fine structure see distances between atoms, blurred by vibration. Neighbours tend to move together, so the blur is less than their separate motions would give. For two atoms joined by the unit vector d, the mean square relative displacement is σ² = d·U₁·d + d·U₂·d − 2⟨(d·u₁)(d·u₂)⟩, where U is an atom's own mean square displacement and the last term is summed over all the phonons with their phases.

### Polymorph S4

The phonons are the learned potential's, from a supercell of 3172 atoms and a mesh of 10×6×6 wave vectors. Distances are those of its static structure, with no thermal expansion.

#### Near contacts

Each row is a set of contacts that symmetry makes equal, in the first shell of its two elements. Two elements are listed if their shortest distance is within 1.25 times the larger of their nearest-neighbour distances. A shell ends at the widest gap in their distances that begins within 1.35 times the shortest. σ² is in Å². The last column is the share of the two atoms' separate motion at 300 K that their moving together removes.

| Pair | Length (Å) | In the primitive cell | σ² at 20 K | σ² at 100 K | σ² at 200 K | σ² at 300 K | σ² at 450 K | σ² at 600 K | Correlation |
| --- | --- | --- | --- | --- | --- | --- | --- | --- | --- |
| N–O | 1.216 | 1 | 0.0015 | 0.0016 | 0.0016 | 0.0016 | 0.0017 | 0.0018 | 96% |
| N–O | 1.217 | 1 | 0.0016 | 0.0016 | 0.0016 | 0.0016 | 0.0016 | 0.0017 | 96% |
| N–O | 1.218 | 1 | 0.0016 | 0.0016 | 0.0016 | 0.0016 | 0.0016 | 0.0017 | 96% |
| N–O | 1.221 | 1 | 0.0016 | 0.0016 | 0.0016 | 0.0016 | 0.0016 | 0.0017 | 96% |
| N–O | 1.227 | 1 | 0.0016 | 0.0016 | 0.0016 | 0.0017 | 0.0017 | 0.0018 | 97% |
| N–O | 1.229 | 1 | 0.0016 | 0.0016 | 0.0016 | 0.0016 | 0.0017 | 0.0018 | 96% |
| N–O | 1.231 | 1 | 0.0016 | 0.0016 | 0.0016 | 0.0017 | 0.0017 | 0.0018 | 97% |
| N–O | 1.236 | 1 | 0.0016 | 0.0016 | 0.0017 | 0.0017 | 0.0017 | 0.0018 | 97% |
| N–O | 1.237 | 1 | 0.0016 | 0.0017 | 0.0017 | 0.0017 | 0.0018 | 0.0019 | 95% |
| N–O | 1.244 | 1 | 0.0017 | 0.0017 | 0.0017 | 0.0018 | 0.0018 | 0.0020 | 97% |
| N–O | 1.245 | 1 | 0.0017 | 0.0017 | 0.0017 | 0.0017 | 0.0018 | 0.0020 | 96% |
| N–O | 1.251 | 1 | 0.0017 | 0.0018 | 0.0019 | 0.0020 | 0.0021 | 0.0024 | 95% |
| N–O | 1.255 | 1 | 0.0017 | 0.0018 | 0.0018 | 0.0018 | 0.0019 | 0.0020 | 97% |
| N–O | 1.255 | 1 | 0.0018 | 0.0018 | 0.0018 | 0.0018 | 0.0019 | 0.0020 | 98% |
| N–O | 1.259 | 1 | 0.0018 | 0.0018 | 0.0018 | 0.0018 | 0.0019 | 0.0021 | 96% |
| N–O | 1.265 | 1 | 0.0018 | 0.0018 | 0.0018 | 0.0019 | 0.0020 | 0.0022 | 96% |
| N–O | 1.267 | 1 | 0.0018 | 0.0018 | 0.0019 | 0.0019 | 0.0020 | 0.0022 | 95% |
| N–O | 1.269 | 1 | 0.0018 | 0.0018 | 0.0019 | 0.0019 | 0.0020 | 0.0022 | 96% |
| N–O | 1.273 | 1 | 0.0019 | 0.0019 | 0.0020 | 0.0020 | 0.0022 | 0.0025 | 96% |
| N–O | 1.276 | 1 | 0.0019 | 0.0019 | 0.0019 | 0.0019 | 0.0020 | 0.0022 | 97% |
| N–O | 1.281 | 1 | 0.0019 | 0.0019 | 0.0019 | 0.0020 | 0.0021 | 0.0023 | 93% |
| N–O | 1.284 | 1 | 0.0019 | 0.0019 | 0.0019 | 0.0020 | 0.0021 | 0.0023 | 98% |
| N–O | 1.285 | 1 | 0.0019 | 0.0019 | 0.0020 | 0.0020 | 0.0022 | 0.0024 | 98% |
| N–O | 1.295 | 1 | 0.0020 | 0.0020 | 0.0021 | 0.0021 | 0.0023 | 0.0025 | 94% |
| Ag–O | 2.185 | 1 | 0.0030 | 0.0035 | 0.0046 | 0.0059 | 0.0081 | 0.0105 | 80% |
| Ag–O | 2.248 | 1 | 0.0038 | 0.0046 | 0.0065 | 0.0088 | 0.0124 | 0.0162 | 78% |
| In–O | 2.035 | 1 | 0.0020 | 0.0021 | 0.0023 | 0.0027 | 0.0034 | 0.0041 | 79% |
| In–O | 2.049 | 1 | 0.0021 | 0.0021 | 0.0024 | 0.0027 | 0.0035 | 0.0043 | 79% |
| In–O | 2.060 | 1 | 0.0022 | 0.0023 | 0.0026 | 0.0031 | 0.0039 | 0.0049 | 76% |
| In–O | 2.063 | 1 | 0.0023 | 0.0023 | 0.0026 | 0.0031 | 0.0039 | 0.0049 | 87% |
| In–O | 2.067 | 1 | 0.0023 | 0.0023 | 0.0026 | 0.0030 | 0.0039 | 0.0048 | 78% |
| In–O | 2.071 | 1 | 0.0023 | 0.0024 | 0.0027 | 0.0032 | 0.0041 | 0.0051 | 84% |
| In–O | 2.074 | 1 | 0.0023 | 0.0024 | 0.0026 | 0.0031 | 0.0039 | 0.0049 | 80% |
| In–O | 2.084 | 1 | 0.0024 | 0.0025 | 0.0028 | 0.0034 | 0.0044 | 0.0055 | 82% |
| In–O | 2.084 | 1 | 0.0023 | 0.0024 | 0.0027 | 0.0032 | 0.0041 | 0.0051 | 76% |
| In–O | 2.084 | 1 | 0.0024 | 0.0025 | 0.0028 | 0.0033 | 0.0042 | 0.0053 | 78% |
| In–O | 2.085 | 1 | 0.0023 | 0.0024 | 0.0028 | 0.0033 | 0.0043 | 0.0054 | 78% |
| In–O | 2.088 | 1 | 0.0025 | 0.0026 | 0.0029 | 0.0035 | 0.0045 | 0.0057 | 79% |
| In–O | 2.089 | 1 | 0.0024 | 0.0025 | 0.0028 | 0.0033 | 0.0042 | 0.0053 | 78% |
| In–O | 2.092 | 1 | 0.0025 | 0.0026 | 0.0029 | 0.0035 | 0.0045 | 0.0057 | 84% |
| In–O | 2.095 | 1 | 0.0025 | 0.0026 | 0.0029 | 0.0034 | 0.0044 | 0.0055 | 76% |
| In–O | 2.128 | 1 | 0.0028 | 0.0029 | 0.0033 | 0.0040 | 0.0053 | 0.0067 | 80% |
| In–O | 2.130 | 1 | 0.0028 | 0.0029 | 0.0034 | 0.0041 | 0.0054 | 0.0068 | 72% |
| In–O | 2.140 | 1 | 0.0028 | 0.0029 | 0.0034 | 0.0042 | 0.0056 | 0.0071 | 80% |
| In–O | 2.140 | 1 | 0.0028 | 0.0029 | 0.0034 | 0.0041 | 0.0055 | 0.0070 | 75% |
| In–O | 2.146 | 1 | 0.0028 | 0.0030 | 0.0036 | 0.0045 | 0.0060 | 0.0076 | 81% |
| In–O | 2.160 | 1 | 0.0029 | 0.0030 | 0.0036 | 0.0045 | 0.0060 | 0.0076 | 70% |
| In–O | 2.160 | 1 | 0.0028 | 0.0032 | 0.0040 | 0.0050 | 0.0068 | 0.0088 | 76% |
| In–O | 2.163 | 1 | 0.0029 | 0.0032 | 0.0039 | 0.0049 | 0.0067 | 0.0086 | 71% |
| In–O | 2.190 | 1 | 0.0031 | 0.0033 | 0.0040 | 0.0050 | 0.0068 | 0.0088 | 66% |
| In–O | 2.233 | 1 | 0.0032 | 0.0035 | 0.0046 | 0.0060 | 0.0083 | 0.0107 | 85% |
| In–O | 2.244 | 1 | 0.0034 | 0.0037 | 0.0049 | 0.0065 | 0.0091 | 0.0117 | 86% |
| In–O | 2.261 | 1 | 0.0034 | 0.0038 | 0.0050 | 0.0067 | 0.0093 | 0.0121 | 75% |
| In–O | 2.274 | 1 | 0.0035 | 0.0041 | 0.0057 | 0.0077 | 0.0109 | 0.0142 | 79% |
| In–O | 2.322 | 1 | 0.0053 | 0.0076 | 0.0124 | 0.0176 | 0.0257 | 0.0339 | 59% |
| In–O | 2.405 | 1 | 0.0058 | 0.0086 | 0.0142 | 0.0203 | 0.0298 | 0.0393 | 48% |
| In–O | 2.424 | 1 | 0.0049 | 0.0074 | 0.0123 | 0.0175 | 0.0256 | 0.0338 | 54% |
| In–O | 2.429 | 1 | 0.0046 | 0.0062 | 0.0097 | 0.0136 | 0.0197 | 0.0260 | 72% |
| In–O | 2.444 | 1 | 0.0080 | 0.0150 | 0.0268 | 0.0392 | 0.0581 | 0.0771 | 35% |
| In–O | 2.519 | 1 | 0.0053 | 0.0088 | 0.0151 | 0.0218 | 0.0320 | 0.0423 | 45% |
| In–O | 2.584 | 1 | 0.0075 | 0.0140 | 0.0250 | 0.0365 | 0.0541 | 0.0717 | 4% |

Where a shell is narrow, a measurement sees its thermal σ² and the static variance of its lengths added together. By kind, and split at any gap of over 0.2 Å, these are:

| Pair | Contacts in the primitive cell | Mean length (Å) | Static variance (Å²) | Thermal σ² at 20 K (Å²) | At 300 K | Range of lengths (Å) | Range of σ² at 300 K |
| --- | --- | --- | --- | --- | --- | --- | --- |
| N–O | 24 | 1.251 | 0.0006 | 0.0017 | 0.0018 | 1.216 to 1.295 | 0.0016 to 0.0021 |
| Ag–O | 2 | 2.216 | 0.0010 | 0.0034 | 0.0073 | 2.185 to 2.248 | 0.0059 to 0.0088 |
| In–O | 35 | 2.189 | 0.0212 | 0.0033 | 0.0080 | 2.035 to 2.584 | 0.0027 to 0.0392 |

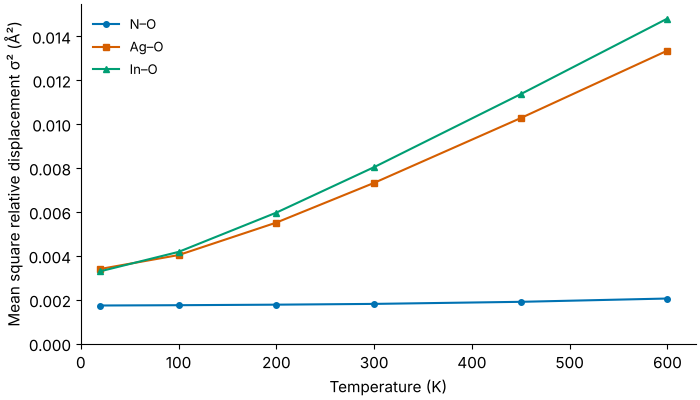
The mean σ² of each kind of near contact in S4. A stiff bond has a small value that rises slowly.

#### Pair distribution

Every pair within 13.5 Å adds a Gaussian of variance σ² at its distance. With ρᵢⱼ(r) the pairs of two elements per Å and per atom, each counted from both of its atoms, ρ the atoms per Å³ and w an element's weight, G(r) = Σ wᵢ·wⱼ·ρᵢⱼ(r)/(⟨w⟩²·r) − 4πr·ρ. Here ρ = 1/12.781. For X-rays w is taken as the atomic number, and for neutrons it is the natural element's scattering length in pymatgen's table. At 300 K, in 1/Å²:

| r (Å) | X-rays | neutrons |
| --- | --- | --- |
| 1.20 | −0.46 | 4.21 |
| 1.30 | −0.62 | 3.64 |
| 1.40 | −1.36 | −1.29 |
| 1.50 | −1.47 | −1.47 |
| 1.60 | −1.57 | −1.57 |
| 1.70 | −1.67 | −1.67 |
| 1.80 | −1.77 | −1.77 |
| 1.90 | −1.83 | −1.85 |
| 2.00 | −0.62 | −1.32 |
| 2.10 | 1.82 | 0.90 |
| 2.20 | 0.62 | 1.34 |
| 2.30 | −0.55 | −1.15 |
| 2.40 | −0.63 | −1.21 |
| 2.50 | −0.84 | −1.22 |
| 2.60 | −1.17 | −1.08 |
| 2.70 | −1.31 | −0.53 |
| 2.80 | −1.32 | −0.05 |
| 2.90 | −1.24 | 0.29 |
| 3.00 | −0.75 | 0.82 |
| 3.10 | 1.23 | 1.20 |
| 3.20 | 3.02 | 1.03 |
| 3.30 | 1.33 | 0.52 |
| 3.40 | 0.08 | 0.24 |
| 3.50 | 0.88 | 0.22 |
| 3.60 | 1.97 | 0.24 |
| 3.70 | 3.02 | 0.35 |
| 3.80 | 3.02 | 0.48 |
| 3.90 | 1.31 | 0.42 |
| 4.00 | 0.29 | 0.25 |
| 4.10 | −0.09 | 0.12 |
| 4.20 | −0.19 | −0.02 |
| 4.30 | −0.32 | −0.27 |
| 4.40 | −0.61 | −0.48 |
| 4.50 | −0.96 | −0.52 |
| 4.60 | −1.31 | −0.47 |
| 4.70 | −1.47 | −0.37 |
| 4.80 | −1.41 | −0.20 |
| 4.90 | −1.23 | −0.04 |
| 5.00 | −1.12 | −0.06 |
| 5.10 | −1.01 | −0.17 |
| 5.20 | −0.80 | −0.20 |
| 5.30 | −0.58 | −0.09 |
| 5.40 | −0.33 | 0.14 |
| 5.50 | 0.07 | 0.39 |
| 5.60 | 0.54 | 0.58 |
| 5.70 | 0.84 | 0.67 |
| 5.80 | 1.20 | 0.69 |
| 5.90 | 1.95 | 0.69 |
| 6.00 | 2.14 | 0.55 |
| 6.10 | 1.03 | 0.17 |
| 6.20 | 0.05 | −0.25 |
| 6.30 | −0.26 | −0.50 |
| 6.40 | −0.31 | −0.53 |
| 6.50 | −0.49 | −0.42 |
| 6.60 | −0.46 | −0.25 |
| 6.70 | −0.16 | −0.10 |
| 6.80 | 0.06 | −0.10 |
| 6.90 | −0.20 | −0.24 |
| 7.00 | −0.37 | −0.34 |
| 7.10 | −0.01 | −0.29 |
| 7.20 | 0.33 | −0.17 |
| 7.30 | 0.40 | −0.05 |
| 7.40 | 0.32 | 0.05 |
| 7.50 | 0.07 | 0.08 |
| 7.60 | −0.30 | 0.09 |
| 7.70 | −0.55 | 0.16 |
| 7.80 | −0.65 | 0.24 |
| 7.90 | −0.68 | 0.29 |
| 8.00 | −0.67 | 0.31 |

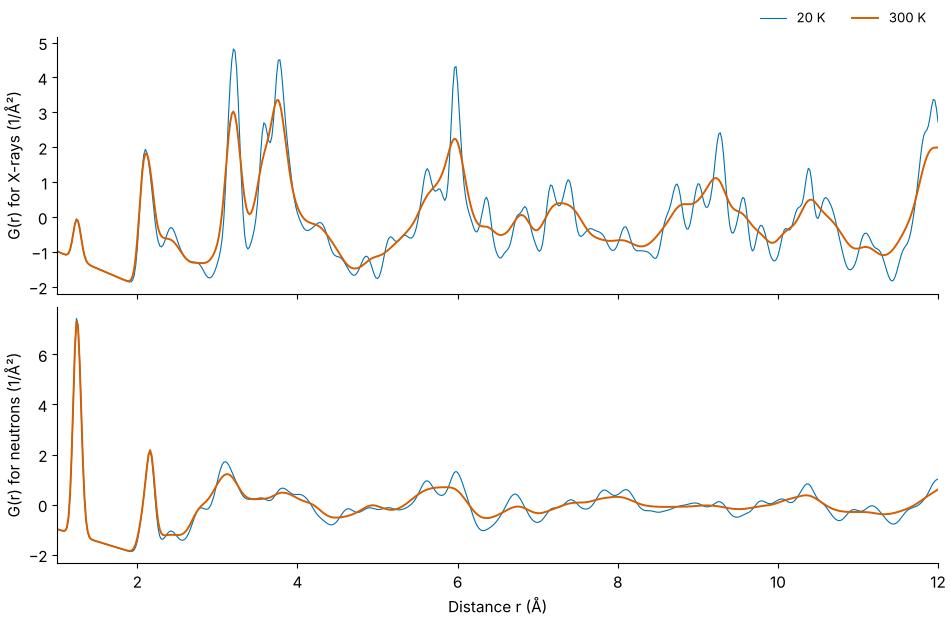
The reduced pair distribution function of S4 at 20 and 300 K, weighted for X-rays and for neutrons. The peaks' widths come from harmonic vibration alone, with no instrument's blur.

#### Kinetic energies and isotopes

An atom's kinetic energy K is half of its share of every mode's energy, and its mean force constant is its mass times its mean square angular frequency. K exceeds the classical 3kT/2 by an amount that, when hot, goes as the force constant over the mass, so among one element's sites the stiffest draws the heavy isotopes most. Modes too soft to count elsewhere are given their classical energy here. For a nominal isotope one unit heavier than the element's mean mass m, whether or not it has one, ln β = (K/kT − 3/2)/(m + 1), to first order in the mass. For the first site below at 300 K that is (94.718/25.852 − 1.5)/(14.01 + 1) = 144.19×10⁻³. Between two phases at equilibrium the difference of their 1000 ln β is the vibrational part of the fractionation, per thousand. In the heaviest elements the nucleus's size matters more.

| Element | Atoms | Nearest neighbour (Å) | K at 20 K (meV) | K at 300 K | K at 600 K | Force constant (N/m) | 1000 ln β at 300 K | At 600 K |
| --- | --- | --- | --- | --- | --- | --- | --- | --- |
| N | 1 | 1.227 | 87.458 | 94.718 | 114.229 | 941 | 144.19 | 47.26 |
| N | 1 | 1.229 | 87.960 | 95.236 | 114.688 | 955 | 145.53 | 47.86 |
| N | 1 | 1.218 | 88.246 | 95.322 | 114.678 | 954 | 145.75 | 47.84 |
| N | 1 | 1.216 | 87.195 | 94.592 | 114.189 | 941 | 143.86 | 47.21 |
| N | 1 | 1.217 | 87.266 | 94.682 | 114.236 | 942 | 144.10 | 47.27 |
| N | 1 | 1.221 | 86.974 | 94.404 | 113.994 | 935 | 143.38 | 46.96 |
| N | 1 | 1.236 | 88.118 | 95.330 | 114.698 | 954 | 145.77 | 47.87 |
| N | 1 | 1.231 | 86.778 | 94.271 | 113.849 | 929 | 143.04 | 46.77 |
| O | 1 | 2.128 | 41.731 | 53.397 | 85.354 | 203 | 33.27 | 8.87 |
| O | 1 | 1.281 | 44.731 | 60.307 | 90.418 | 354 | 48.99 | 14.63 |
| O | 1 | 2.060 | 40.292 | 53.388 | 85.460 | 207 | 33.24 | 8.99 |
| O | 1 | 1.229 | 45.445 | 62.174 | 92.108 | 413 | 53.24 | 16.56 |
| O | 1 | 1.244 | 44.118 | 60.891 | 91.123 | 381 | 50.32 | 15.44 |
| O | 1 | 1.295 | 41.733 | 58.108 | 88.970 | 312 | 43.99 | 12.99 |
| O | 1 | 1.227 | 44.199 | 61.784 | 91.938 | 409 | 52.35 | 16.36 |
| O | 1 | 1.273 | 44.875 | 60.528 | 90.643 | 362 | 49.49 | 14.89 |
| O | 1 | 2.088 | 41.381 | 53.436 | 85.410 | 204 | 33.36 | 8.94 |
| O | 1 | 2.067 | 40.830 | 53.529 | 85.519 | 208 | 33.57 | 9.06 |
| O | 1 | 1.265 | 44.040 | 60.307 | 90.563 | 361 | 48.99 | 14.80 |
| O | 1 | 1.255 | 41.618 | 59.675 | 90.340 | 358 | 47.55 | 14.55 |
| O | 1 | 1.218 | 44.951 | 62.372 | 92.443 | 427 | 53.69 | 16.94 |
| O | 1 | 1.216 | 44.943 | 62.583 | 92.591 | 432 | 54.17 | 17.11 |
| O | 1 | 1.276 | 44.392 | 60.350 | 90.497 | 357 | 49.09 | 14.72 |
| O | 1 | 1.285 | 44.337 | 60.176 | 90.306 | 351 | 48.69 | 14.51 |
| O | 1 | 2.063 | 40.709 | 53.532 | 85.550 | 209 | 33.57 | 9.10 |
| O | 1 | 1.255 | 43.507 | 60.585 | 90.843 | 371 | 49.62 | 15.12 |
| O | 1 | 2.049 | 40.958 | 54.456 | 86.133 | 225 | 35.68 | 9.76 |
| O | 1 | 1.245 | 42.974 | 60.813 | 91.117 | 381 | 50.14 | 15.43 |
| O | 1 | 1.284 | 43.904 | 59.859 | 90.121 | 346 | 47.97 | 14.30 |
| O | 1 | 1.251 | 44.833 | 61.442 | 91.469 | 391 | 51.57 | 15.83 |
| O | 1 | 1.217 | 44.678 | 62.378 | 92.456 | 428 | 53.70 | 16.95 |
| O | 1 | 1.221 | 44.568 | 62.265 | 92.330 | 423 | 53.44 | 16.81 |
| O | 1 | 2.071 | 42.783 | 54.536 | 86.071 | 222 | 35.86 | 9.69 |
| O | 1 | 2.035 | 39.766 | 53.649 | 85.670 | 213 | 33.84 | 9.23 |
| O | 1 | 1.237 | 45.394 | 61.841 | 91.806 | 402 | 52.48 | 16.21 |
| O | 1 | 1.259 | 43.579 | 60.239 | 90.579 | 363 | 48.83 | 14.82 |
| O | 1 | 1.236 | 44.242 | 61.452 | 91.614 | 398 | 51.59 | 15.99 |
| O | 1 | 1.269 | 45.324 | 60.758 | 90.760 | 365 | 50.02 | 15.02 |
| O | 1 | 1.267 | 44.840 | 60.714 | 90.779 | 366 | 49.92 | 15.04 |
| O | 1 | 1.231 | 42.450 | 61.056 | 91.464 | 395 | 50.69 | 15.82 |
| Ag | 1 | 2.408 | 6.766 | 39.284 | 77.813 | 44 | 0.18 | 0.05 |
| Ag | 1 | 2.413 | 6.972 | 39.324 | 77.832 | 47 | 0.19 | 0.05 |
| Ag | 1 | 2.348 | 7.393 | 39.451 | 77.898 | 59 | 0.24 | 0.06 |
| Ag | 1 | 2.419 | 6.724 | 39.295 | 77.818 | 45 | 0.18 | 0.05 |
| Ag | 1 | 2.363 | 6.759 | 39.276 | 77.808 | 43 | 0.18 | 0.04 |
| Ag | 1 | 2.185 | 7.559 | 39.558 | 77.955 | 69 | 0.28 | 0.07 |
| In | 1 | 2.035 | 15.982 | 41.859 | 79.161 | 297 | 1.03 | 0.27 |
| In | 1 | 2.060 | 15.371 | 41.570 | 79.006 | 268 | 0.93 | 0.24 |
| In | 1 | 2.067 | 15.760 | 41.782 | 79.121 | 289 | 1.00 | 0.26 |
| In | 1 | 2.063 | 15.730 | 41.629 | 79.037 | 274 | 0.95 | 0.25 |
| In | 1 | 2.049 | 15.966 | 41.770 | 79.113 | 288 | 1.00 | 0.26 |
| In | 1 | 2.084 | 15.242 | 41.658 | 79.055 | 277 | 0.96 | 0.25 |

### Limits

As a test, six supercells were drawn from the harmonic phonons' own distribution of displacements, with zero-point motion. This is the rms force that the harmonic constants miss in them, as a share of the whole, at the first of 100, 300 and 600 K where it passes 40%. The test's supercell is smaller than the phonons', and has harmonic constants of its own. A large share need not shift an element's mean frequency much.

| T (K) | All atoms of S4 | N | O | Ag | In |
| --- | --- | --- | --- | --- | --- |
| 300 | 44% | 29% | 53% | 60% | 37% |

The motion is harmonic, so the peaks are symmetric. These values have no error bar of their own. For these phonons DFT's structure of S4 was relaxed afresh in the learned potential, which changed it by 1.3% in volume and up to 0.34 Å in an atom's place. The phonons are those of the result, which can differ from the search's structure too. With the force constants interpolated between the supercell's own wave vectors, S4 has imaginary modes down to 0.07i THz, which are left out of any sum that meets them. At q = (0, 0, 1/8) in the conventional cell's reciprocal axes, interpolation gives 0.07i THz, and a supercell that holds that wave vector gives 0.15 THz. So that mode is an artefact of the interpolation. In S4 44% of the rms force at 300 K isn't harmonic, so its values at that temperature and above are rough. No separate long-range electric term is added to the phonons, so the splitting of longitudinal from transverse optical modes is missing at Γ and rough near it. Neutrons are strongly absorbed by natural In, and that absorption is left out.

## Optical properties of In3Ag3N4O16 in polymorph S4

It is one ordered structure, in space group P1.

#### Set-up

The cell has 52 atoms, and these vectors in Å, which fix the axes x, y and z and all fractional coordinates: a₁ = (5.9672, -0.0016, 0.0011); a₂ = (-0.3076, 10.3610, -0.0212); a₃ = (-1.8950, -4.9979, 10.6203). The ground state is that of r²SCAN+rVV10 in VASP, at 600 eV on a 3×2×2 mesh, with 424 valence electrons.

```
       N       E                     dE             d eps       ncg     rms          rms(c)
DAV:   1    -0.539540772611E+03   -0.53954E+03   -0.10162E+01  7368   0.240E+01    0.404E+00
DAV:   2    -0.539521215544E+03    0.19557E-01   -0.10375E+00  8256   0.993E+00    0.369E+00
DAV:   3    -0.539536982771E+03   -0.15767E-01   -0.22819E-01  8312   0.359E+00    0.283E+00
DAV:   4    -0.539543972242E+03   -0.69895E-02   -0.45161E-02  8144   0.250E+00    0.372E-01
DAV:   5    -0.539542374348E+03    0.15979E-02   -0.14450E-02  7800   0.123E+00    0.254E-01
DAV:   6    -0.539542874560E+03   -0.50021E-03   -0.51291E-03  8320   0.507E-01    0.119E-01
DAV:   7    -0.539542967304E+03   -0.92744E-04   -0.98171E-04  7688   0.253E-01    0.730E-02
DAV:   8    -0.539542987171E+03   -0.19868E-04   -0.29511E-04  5880   0.139E-01    0.532E-02
DAV:   9    -0.539543002465E+03   -0.15294E-04   -0.10147E-04  4552   0.114E-01
   1 F= -.53954300E+03 E0= -.53954300E+03  d E =-.316923E-73
```

Its density was then held while many empty bands were found on other meshes. ε₂ is the sum of the squared dipoles of all the vertical transitions at each energy, broadened by Gaussians of 0.1 eV, since tetrahedra need too much memory in so large a cell. This treats electrons and holes as independent, so it has no excitons, no local fields and no transitions that need a phonon. These are the optical run's main settings.

```
ENCUT = 600
NBANDS = 403
ISMEAR = 0
SIGMA = 0.1
METAGGA = R2SCAN
LUSE_VDW = True
BPARAM = 11.95
CPARAM = 0.0093
ICHARG = 11
LOPTICS = True
OMEGAMAX = 120
NEDOS = 12001
CSHIFT = 1e-06
```

#### Convergence

Both meshes are moved off Γ by half a step, along each axis that has more than one point. A point that lies right on a light band's edge gives that edge too much weight, and here the edge is at Γ.

On the 3×2×1 mesh VASP's real part begins with the static tensor:

```
  frequency dependent      REAL DIELECTRIC FUNCTION (independent particle, no local field effects) density-density
     E(ev)        X           Y           Z
    0.000000    3.651648    3.523424    3.768942
```

On the 4×3×2 mesh VASP's real part begins with the static tensor:

```
  frequency dependent      REAL DIELECTRIC FUNCTION (independent particle, no local field effects) density-density
     E(ev)        X           Y           Z
    0.000000    3.673398    3.535521    3.770249
```

| Mesh | Distinct points | Bands | Complete to (eV) | Least direct gap (eV) | ε₁(0) along x | Along y | Along z | Mean |
| --- | --- | --- | --- | --- | --- | --- | --- | --- |
| 3×2×1 | 3 | 408 | 25.56 | 2.322 | 3.651 | 3.523 | 3.768 | 3.648 |
| 4×3×2 | 12 | 416 | 25.93 | 2.182 | 3.673 | 3.535 | 3.770 | 3.659 |

A run is complete up to its top band's lowest level, measured from the valence top. VASP rounds the number of bands up to suit its processors, so two meshes can have unlike numbers. The finer mesh is the one used from here on. As a check, the static limit was also summed directly from the dipoles at the mesh's points, as ε = 1 + (8π e²/V) Σ w r²/ΔE, where r² is the squared dipole as a mean over x, y and z, with e² = 14.400 eV Å, V = 656.00 Å³ and w each point's weight with its spins. That gives 3.659, against 3.660 from VASP. Up to 23 eV, where both runs are complete, this sum is 3.532 on the coarser mesh and 3.534 on the finer. The table shows how this sum and the oscillator strengths build up with the transitions' energy.

| Up to (eV) | ε₁(0) so far | Electrons' worth of strength |
| --- | --- | --- |
| 3 | 1.058 | 0.20 |
| 4 | 1.339 | 1.90 |
| 5 | 1.623 | 4.59 |
| 6 | 1.986 | 9.93 |
| 7 | 2.224 | 14.61 |
| 8 | 2.370 | 18.53 |
| 9 | 2.535 | 24.23 |
| 10 | 2.685 | 30.62 |
| 12 | 2.892 | 42.46 |
| 14 | 3.049 | 55.05 |
| 16 | 3.195 | 70.63 |
| 18 | 3.341 | 90.63 |
| 20 | 3.436 | 106.81 |
| 22 | 3.505 | 121.35 |
| 24 | 3.558 | 134.72 |
| 26 | 3.596 | 145.84 |
| 28 | 3.619 | 153.75 |
| 30 | 3.629 | 157.78 |
| all | 3.659 | 178.13 |

A complete set of bands would give about the cell's 424 electrons, so 246 are missing, all in transitions above 25.93 eV. One electron's strength at the energy ΔE adds (4π e² ħ²/mV)/ΔE² = 2.10 eV²/ΔE² to the static permittivity. So the permittivity here is too low, by at most 246 × 2.10/25.93² = 0.77, and by less as far as those transitions lie higher.

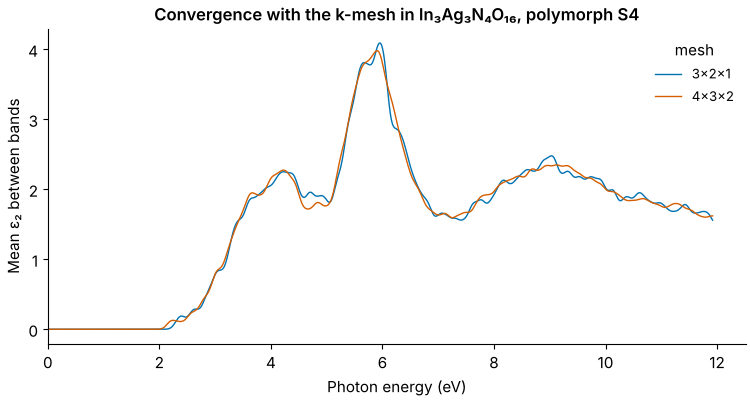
The mean ε₂ of transitions between bands on each k-mesh, as calculated, with no shift and no further smoothing.

#### The gap

The band edges were sought on the finer mesh and in a further run at the held density, at Γ and at the band edges' own points. These are VASP's levels in eV round the gap, where the edges and the least direct gap lie.

```
 k-point     2 :       0.0000    0.0000    0.0000
  band No.  band energies     occupation
    211       2.5588      2.00000
    212       2.7539      2.00000
    213       4.6767      0.00000
    214       5.3258      0.00000
```

So r²SCAN+rVV10 has the valence top at Γ and the conduction bottom at Γ, and its gap is 4.6767 − 2.7539 = 1.923 eV. The least direct gap is 1.923 eV, at Γ.

A semilocal functional tends to make gaps too narrow, so the levels were calculated again in the hybrid HSE06. A gap needs fewer k-points than a spectrum does. It was run at 500 eV on a 2×2×2 mesh, with the band edges' own points added at no weight where the mesh lacks them. r²SCAN was run first with the same settings and no rVV10, to give the starting orbitals and a gap to compare with.

```
 k-point     1 :       0.0000    0.0000    0.0000
  band No.  band energies     occupation
    211       2.5755      2.00000
    212       2.7696      2.00000
    213       4.7316      0.00000
    214       5.3408      0.00000
```

Its gap is 4.7316 − 2.7696 = 1.962 eV, and its least direct gap among these few points 1.962 eV. The hybrid then took these settings and cycles.

```
ENCUT = 500
NBANDS = 232
GGA = PE
LHFCALC = True
HFSCREEN = 0.20787
PRECFOCK = Fast
```

```
       N       E                     dE             d eps       ncg     rms          rms(c)
DAV:   1    -0.349751654504E+03   -0.34975E+03   -0.46980E+00  6848   0.171E+01    0.186E+00
DAV:   2    -0.349846882539E+03   -0.95228E-01   -0.65490E-01  7360   0.544E+00    0.131E+00
DAV:   3    -0.349844792624E+03    0.20899E-02   -0.11118E-01  6840   0.226E+00    0.924E-01
DAV:   4    -0.349843271437E+03    0.15212E-02   -0.32575E-02  6176   0.150E+00    0.628E-01
DAV:   5    -0.349842969105E+03    0.30233E-03   -0.12844E-02  4976   0.846E-01    0.482E-01
DAV:   6    -0.349842392483E+03    0.57662E-03   -0.15892E-03  2432   0.724E-01    0.351E-01
DAV:   7    -0.349842058170E+03    0.33431E-03   -0.14115E-03  2512   0.562E-01
   1 F= -.34984206E+03 E0= -.34984206E+03  d E =-.267440E-56
```

These are its levels at every point that was run.

```
 k-point     1 :       0.0000    0.0000    0.0000
  band No.  band energies     occupation
    211       1.7342      2.00000
    212       1.9491      2.00000
    213       5.0702      0.00000
    214       5.8449      0.00000
 k-point     2 :       0.5000    0.0000    0.0000
  band No.  band energies     occupation
    211       1.7436      2.00000
    212       1.8683      2.00000
    213       5.7307      0.00000
    214       5.8268      0.00000
 k-point     3 :       0.0000    0.5000    0.0000
  band No.  band energies     occupation
    211       1.7593      2.00000
    212       1.8659      2.00000
    213       5.6504      0.00000
    214       5.8117      0.00000
 k-point     4 :       0.5000    0.5000    0.0000
  band No.  band energies     occupation
    211       1.7679      2.00000
    212       1.8178      2.00000
    213       5.6913      0.00000
    214       5.9447      0.00000
 k-point     5 :       0.0000    0.0000    0.5000
  band No.  band energies     occupation
    211       1.7917      2.00000
    212       1.9126      2.00000
    213       5.1709      0.00000
    214       5.8421      0.00000
 k-point     6 :       0.5000    0.0000    0.5000
  band No.  band energies     occupation
    211       1.7512      2.00000
    212       1.8551      2.00000
    213       5.7460      0.00000
    214       5.8717      0.00000
 k-point     7 :       0.0000    0.5000    0.5000
  band No.  band energies     occupation
    211       1.7988      2.00000
    212       1.8641      2.00000
    213       5.6028      0.00000
    214       5.8292      0.00000
 k-point     8 :       0.5000    0.5000    0.5000
  band No.  band energies     occupation
    211       1.7063      2.00000
    212       1.8587      2.00000
    213       5.6824      0.00000
    214       5.9563      0.00000
```

The valence top lies at Γ and the conduction bottom at Γ, so the gap is 5.0702 − 1.9491 = 3.121 eV. Among these points the least direct gap is 3.121 eV, at Γ. At the same settings the hybrid thus changes the gap by +1.159 eV. Those settings, with no rVV10, a lower cutoff and fewer points, take the gap from r²SCAN+rVV10's 1.923 to 1.962 eV, which no error bar here covers. Against the gap of the spectrum's own bands, HSE06's lies 3.1211 − 1.9228 = 1.1983 eV higher. Moving all their empty levels up by that puts their least direct gap at 1.923 + 1.198 = 3.12 eV.

For an error bar both were run again on a 2×1×1 mesh. First r²SCAN, then HSE06:

```
 k-point     1 :       0.0000    0.0000    0.0000
  band No.  band energies     occupation
    211       2.5794      2.00000
    212       2.7731      2.00000
    213       4.7340      0.00000
    214       5.3371      0.00000
```

```
 k-point     1 :       0.0000    0.0000    0.0000
  band No.  band energies     occupation
    211       1.7362      2.00000
    212       1.9483      2.00000
    213       5.0815      0.00000
    214       5.8447      0.00000
```

Here the gaps are 4.7340 − 2.7731 = 1.961 eV and 5.0815 − 1.9483 = 3.133 eV, so the hybrid's change is +1.172 eV. HSE06's gaps on the two meshes differ by |3.1211 − 3.1332| = 0.0121 eV.

Heavy atoms' orbitals make up part of the band edges, so r²SCAN was also run with spinors and spin–orbit coupling, self-consistently on a 2×2×1 mesh with the band edges' own points added. These are the edges without the coupling, and then with it, where each level holds one electron.

```
 k-point     1 :       0.0000    0.0000    0.0000
  band No.  band energies     occupation
    211       2.5757      2.00000
    212       2.7701      2.00000
    213       4.7316      0.00000
    214       5.3408      0.00000
```

```
 k-point     1 :       0.0000    0.0000    0.0000
  band No.  band energies     occupation
    421       2.6101      1.00000
    422       2.6101      1.00000
    423       2.7925      1.00000
    424       2.7925      1.00000
    425       4.7312      0.00000
    426       4.7312      0.00000
    427       5.3405      0.00000
    428       5.3406      0.00000
```

The gap goes from 4.7316 − 2.7701 = 1.962 eV to 4.7312 − 2.7925 = 1.939 eV, a change of -0.023 eV. Added to HSE06's gap, that gives 3.10 eV. The spectrum below leaves the coupling out.

#### Which transitions are allowed

A transition's oscillator strength along an axis is f = ΔE |r|² / (ħ²/2m), with r the dipole between its two states, read from VASP's file WAVEDER. It is added up over degenerate levels, for one spin. ħ²/2m is 3.810 eV Å². Here and below, physical constants are CODATA's. V1 is the highest filled band and C1 the lowest empty one. Here a transition counts as allowed if f reaches 0.05 along some axis, as forbidden if it stays under 0.001, and as weak in between. These are the lowest at the points of the further run, among those from at most the 11 highest filled bands to at most the 7 lowest empty ones, with r²SCAN+rVV10's own energies.

At (-0.125, -0.167, 0.25):

| ΔE (eV) | From | To | r² along x, y, z (Å²) | f along x | f along y | f along z | Kind |
| --- | --- | --- | --- | --- | --- | --- | --- |
| 2.181 | V1 (Ag d 50% and O p 46%) | C1 (In s 41%, O s 19% and O p 19%) | 0.0078, 0.1069, 0.0154 | 0.0045 | 0.0612 | 0.0088 | allowed |
| 2.300 | V2 (Ag d 51% and O p 45%) | C1 (In s 41%, O s 19% and O p 19%) | 0.0342, 0.0114, 0.0089 | 0.0206 | 0.0069 | 0.0053 | weak |
| 2.421 | V3 (Ag d 51% and O p 46%) | C1 (In s 41%, O s 19% and O p 19%) | 0.0026, 0.0161, 0.0019 | 0.0017 | 0.0102 | 0.0012 | weak |
| 2.469 | V4 (Ag d 52% and O p 43%) | C1 (In s 41%, O s 19% and O p 19%) | 0.0079, 0.0012, 0.0209 | 0.0051 | 0.0008 | 0.0136 | weak |
| 2.532 | V5 (Ag d 55% and O p 41%) | C1 (In s 41%, O s 19% and O p 19%) | 0.0042, 0.0006, 0.0022 | 0.0028 | 0.0004 | 0.0014 | weak |
| 2.610 | V6 (Ag d 51% and O p 45%) | C1 (In s 41%, O s 19% and O p 19%) | 0.0149, 0.0414, 0.0085 | 0.0102 | 0.0284 | 0.0059 | weak |
| 2.631 | V1 (Ag d 50% and O p 46%) | C2 (O p 48% and N p 40%) | 0.0064, 0.0298, 0.0019 | 0.0044 | 0.0206 | 0.0013 | weak |
| 2.676 | V7 (Ag d 49% and O p 47%) | C1 (In s 41%, O s 19% and O p 19%) | 0.0182, 0.0113, 0.0013 | 0.0127 | 0.0079 | 0.0009 | weak |
| 2.750 | V2 (Ag d 51% and O p 45%) | C2 (O p 48% and N p 40%) | 0.0082, 0.0234, 0.0082 | 0.0059 | 0.0169 | 0.0059 | weak |
| 2.758 | V8 (Ag d 55% and O p 41%) | C1 (In s 41%, O s 19% and O p 19%) | 0.0010, 0.0015, 0.0051 | 0.0007 | 0.0011 | 0.0037 | weak |
| 2.773 | V1 (Ag d 50% and O p 46%) | C3 (O p 44% and N p 42%) | 0.0127, 0.0176, 0.0099 | 0.0092 | 0.0128 | 0.0072 | weak |
| 2.810 | V9 (O p 55% and Ag d 38%) | C1 (In s 41%, O s 19% and O p 19%) | 0.0052, 0.0652, 0.0045 | 0.0038 | 0.0481 | 0.0033 | weak |

At Γ:

| ΔE (eV) | From | To | r² along x, y, z (Å²) | f along x | f along y | f along z | Kind |
| --- | --- | --- | --- | --- | --- | --- | --- |
| 1.923 | V1 (O p 48% and Ag d 48%) | C1 (In s 51%, O s 23% and O p 11%) | 0.0157, 0.2619, 0.0053 | 0.0079 | 0.1322 | 0.0027 | allowed |
| 2.118 | V2 (Ag d 53% and O p 43%) | C1 (In s 51%, O s 23% and O p 11%) | 0.1244, 0.0001, 0.0068 | 0.0692 | 0.0000 | 0.0038 | allowed |
| 2.182 | V3 (Ag d 51% and O p 47%) | C1 (In s 51%, O s 23% and O p 11%) | 0.0000, 0.0122, 0.0021 | 0.0000 | 0.0070 | 0.0012 | weak |
| 2.240 | V4 (Ag d 52% and O p 44%) | C1 (In s 51%, O s 23% and O p 11%) | 0.0036, 0.0608, 0.0131 | 0.0021 | 0.0358 | 0.0077 | weak |
| 2.293 | V5 (Ag d 50% and O p 45%) | C1 (In s 51%, O s 23% and O p 11%) | 0.0494, 0.0035, 0.0032 | 0.0297 | 0.0021 | 0.0019 | weak |
| 2.362 | V6 (Ag d 57% and O p 40%) | C1 (In s 51%, O s 23% and O p 11%) | 0.0056, 0.0011, 0.0068 | 0.0035 | 0.0007 | 0.0042 | weak |
| 2.441 | V7 (O p 50% and Ag d 46%) | C1 (In s 51%, O s 23% and O p 11%) | 0.0335, 0.0008, 0.0004 | 0.0215 | 0.0005 | 0.0003 | weak |
| 2.541 | V8 (Ag d 57% and O p 40%) | C1 (In s 51%, O s 23% and O p 11%) | 0.0001, 0.0001, 0.0017 | 0.0001 | 0.0000 | 0.0011 | weak |
| 2.572 | V1 (O p 48% and Ag d 48%) | C2 (O p 50% and N p 42%) | 0.0090, 0.0308, 0.0025 | 0.0060 | 0.0208 | 0.0017 | weak |
| 2.618 | V9 (O p 58% and Ag d 34%) | C1 (In s 51%, O s 23% and O p 11%) | 0.0054, 0.0164, 0.0001 | 0.0037 | 0.0113 | 0.0001 | weak |
| 2.702 | V10 (O p 52% and Ag d 42%) | C1 (In s 51%, O s 23% and O p 11%) | 0.0032, 0.0006, 0.0031 | 0.0023 | 0.0004 | 0.0022 | weak |
| 2.733 | V1 (O p 48% and Ag d 48%) | C3 (O p 44% and N p 42%) | 0.0103, 0.0325, 0.0039 | 0.0074 | 0.0233 | 0.0028 | weak |

The lowest transition, at Γ, goes from O p 48% and Ag d 48% to In s 51%, O s 23% and O p 11%. It is allowed, with f = 0.132 along y.

#### The spectrum

These are rows of VASP's imaginary part, every 0.1 eV and then every 0.5, on the 4×3×2 mesh, from just under the gap, before any shift.

```
  frequency dependent IMAGINARY DIELECTRIC FUNCTION (independent particle, no local field effects) density-density
     E(ev)      X         Y         Z
    1.700000    0.000000    0.000000    0.000000
    1.800000    0.000000    0.000000    0.000000
    1.900000    0.000004    0.000044    0.000005
    2.000000    0.000507    0.005155    0.000587
    2.100000    0.009865    0.090943    0.009466
    2.200000    0.046044    0.277033    0.027398
    2.300000    0.116007    0.223962    0.029418
    2.400000    0.149927    0.140874    0.046641
    2.500000    0.170154    0.251702    0.096025
    2.600000    0.228884    0.349486    0.166374
    2.700000    0.284292    0.351831    0.296447
    2.800000    0.325962    0.532597    0.465137
    2.900000    0.394221    0.734060    0.583145
    3.000000    0.568589    0.952515    0.855716
    3.100000    0.697169    0.929792    1.001202
    3.200000    1.048550    1.027732    1.098015
    3.300000    1.336938    1.326774    1.271735
    3.400000    1.450884    1.511710    1.559494
    3.500000    1.727717    1.574890    1.766165
    3.600000    1.966518    1.774044    1.959308
    3.700000    1.910532    1.861847    2.046960
    3.800000    1.803260    1.897922    2.053233
    3.900000    1.947751    2.016851    2.006251
    4.000000    2.174363    2.194477    2.100657
    4.100000    2.221390    2.156894    2.293020
    4.200000    2.245457    2.034529    2.506626
    4.300000    2.333860    1.772098    2.604252
    4.400000    2.450610    1.551173    2.467412
    4.500000    2.257207    1.467561    2.064995
    4.600000    1.917234    1.441981    1.840092
    4.700000    1.675411    1.548854    1.966869
    4.800000    1.522499    1.681040    2.196530
    4.900000    1.551555    1.648387    2.159331
    5.000000    1.611998    1.518915    2.150412
    5.100000    1.744682    1.513301    2.427665
    5.200000    1.957635    1.740591    3.125483
    5.300000    2.144004    2.079882    3.679993
    5.400000    2.375306    2.469630    4.188715
    5.500000    2.819529    2.790164    4.530582
    5.600000    3.367795    2.908184    4.748848
    5.700000    3.897247    2.956471    4.603917
    5.800000    4.245494    3.239079    4.186378
    5.900000    4.422214    3.422624    4.133007
    6.000000    4.267791    3.294944    3.849954
    6.100000    3.886320    3.165287    3.284600
    6.200000    3.422541    2.991743    3.059837
    6.300000    2.907421    2.569966    2.951316
    6.400000    2.526593    2.354472    2.638173
    6.500000    2.323530    2.154375    2.214708
    6.600000    2.200997    1.984676    2.017201
    6.700000    1.986133    1.858706    1.901665
    6.800000    1.772168    1.710823    1.765908
    6.900000    1.759996    1.641907    1.638459
    7.000000    1.744618    1.634763    1.519230
    7.100000    1.784995    1.650336    1.507893
    7.200000    1.731106    1.657981    1.454458
    7.300000    1.744432    1.691131    1.390632
    7.400000    1.872881    1.748528    1.307326
    7.500000    1.967708    1.762488    1.287893
    7.600000    2.019663    1.753910    1.336674
    7.700000    2.194528    1.839701    1.456070
    7.800000    2.247828    1.953863    1.512422
    7.900000    2.232203    2.014463    1.517670
    8.000000    2.245678    2.040787    1.621656
    8.100000    2.291418    2.106297    1.782581
    8.200000    2.353065    2.178059    1.811827
    8.300000    2.382407    2.172834    1.851043
    8.400000    2.361615    2.168400    2.016696
    8.500000    2.306540    2.239682    2.012515
    8.600000    2.350553    2.259122    2.044021
    8.700000    2.366979    2.341650    2.159824
    8.800000    2.274814    2.384573    2.141670
    8.900000    2.373316    2.387416    2.201935
    9.000000    2.478229    2.279129    2.274199
    9.100000    2.453382    2.215649    2.370755
    9.200000    2.473951    2.161335    2.375237
    9.300000    2.507503    2.146799    2.353139
    9.400000    2.472445    2.103735    2.329692
    9.500000    2.343581    2.120945    2.275108
    9.600000    2.241460    2.099630    2.200291
    9.700000    2.214742    2.016893    2.255730
    9.800000    2.216700    1.926147    2.248297
    9.900000    2.141560    1.907884    2.190364
   10.000000    2.057356    1.804304    2.147400
   10.100000    2.062664    1.711816    2.133103
   10.200000    2.016252    1.699696    2.086152
   10.300000    1.980460    1.674294    1.982116
   10.400000    1.939400    1.661501    1.920943
   10.500000    1.869397    1.697156    1.969285
   10.600000    1.881399    1.703806    1.994249
   10.700000    1.868268    1.693198    2.035895
   10.800000    1.809304    1.635428    2.017150
   10.900000    1.756464    1.631345    1.981277
   11.000000    1.751768    1.612024    1.914206
   11.100000    1.760478    1.655740    1.824814
   11.200000    1.734457    1.787437    1.836052
   11.300000    1.705405    1.808254    1.866294
   11.400000    1.684261    1.718461    1.833900
   11.500000    1.646154    1.652320    1.826187
   11.600000    1.566138    1.612461    1.831591
   11.700000    1.525788    1.603555    1.737398
   11.800000    1.506969    1.582348    1.713124
   11.900000    1.543239    1.573050    1.745887
   12.000000    1.518600    1.539356    1.752133
   12.500000    1.528061    1.546282    1.740824
   13.000000    1.416496    1.362225    1.577139
   13.500000    1.521983    1.514192    1.500864
   14.000000    2.131148    2.414735    1.830982
   14.500000    1.679150    1.766362    1.708351
   15.000000    1.582013    1.564103    1.558312
   15.500000    1.672324    1.609217    1.624367
   16.000000    1.746750    1.734659    1.822260
   16.500000    1.839995    1.865118    1.958022
   17.000000    2.144614    1.881610    2.151497
   17.500000    1.989811    1.911148    2.275311
   18.000000    1.697139    1.736719    1.970216
   18.500000    1.537819    1.532150    1.579960
   19.000000    1.361195    1.301216    1.374768
   19.500000    1.249494    1.208601    1.304022
   20.000000    1.170624    1.108196    1.202638
   20.500000    1.160075    1.170343    1.192259
   21.000000    1.143131    1.152179    1.168657
   21.500000    1.119906    1.083407    1.118011
   22.000000    1.065961    1.073050    1.100652
   22.500000    0.982331    0.985232    1.051033
   23.000000    0.953327    0.933800    0.977032
   23.500000    0.911809    0.872971    0.933149
```

Every transition under 30 eV was moved up by the 1.198 eV that brings the gap to HSE06's, with its dipole kept, and ε₁ was found again. That takes the mean static permittivity from 3.66 to 3.28, with principal values from 3.11 to 3.41.

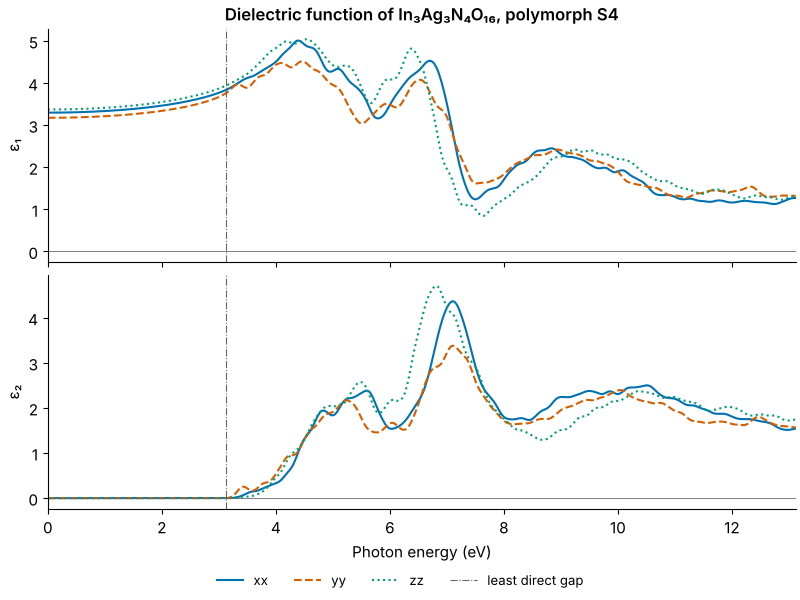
The real (top) and imaginary (bottom) diagonal parts of the dielectric tensor from independent transitions in r²SCAN+rVV10, moved up by 1.20 eV to HSE06's gap, smoothed by 0.05 eV.

The table gives the tensor that results, in the axes above, each value as a mean over 0.02 eV. The complex index is n + ik = √ε, the absorption coefficient is α = 4πk/λ, and the reflectance face on is |(√ε − 1)/(√ε + 1)|². In the table n, k and α are those of the mean of the tensor's diagonal, and R is the mean over its three principal polarisations.

| Energy (eV) | ε₁ xx | ε₁ yy | ε₁ zz | ε₁ xy | ε₁ xz | ε₁ yz | ε₂ xx | ε₂ yy | ε₂ zz | ε₂ xy | ε₂ xz | ε₂ yz | n | k | α (1/µm) | R (%) |
| --- | --- | --- | --- | --- | --- | --- | --- | --- | --- | --- | --- | --- | --- | --- | --- | --- |
| 0.0 | 3.30 | 3.18 | 3.37 | -0.08 | -0.06 | -0.05 | 0.00 | 0.00 | 0.00 | 0.00 | 0.00 | 0.00 | 1.811 | 0.000 | 0.00 | 8.3 |
| 0.5 | 3.31 | 3.18 | 3.38 | -0.08 | -0.06 | -0.05 | 0.00 | 0.00 | 0.00 | 0.00 | 0.00 | 0.00 | 1.814 | 0.000 | 0.00 | 8.4 |
| 1.0 | 3.33 | 3.21 | 3.41 | -0.08 | -0.06 | -0.05 | 0.00 | 0.00 | 0.00 | 0.00 | 0.00 | 0.00 | 1.822 | 0.000 | 0.00 | 8.5 |
| 1.5 | 3.39 | 3.26 | 3.47 | -0.09 | -0.07 | -0.05 | 0.00 | 0.00 | 0.00 | 0.00 | 0.00 | 0.00 | 1.836 | 0.000 | 0.00 | 8.7 |
| 2.0 | 3.46 | 3.34 | 3.55 | -0.09 | -0.07 | -0.05 | 0.00 | 0.00 | 0.00 | 0.00 | 0.00 | 0.00 | 1.858 | 0.000 | 0.00 | 9.0 |
| 2.2 | 3.50 | 3.38 | 3.59 | -0.09 | -0.08 | -0.06 | 0.00 | 0.00 | 0.00 | 0.00 | 0.00 | 0.00 | 1.869 | 0.000 | 0.00 | 9.2 |
| 2.3 | 3.53 | 3.41 | 3.62 | -0.09 | -0.08 | -0.06 | 0.00 | 0.00 | 0.00 | 0.00 | 0.00 | 0.00 | 1.875 | 0.000 | 0.00 | 9.3 |
| 2.4 | 3.55 | 3.43 | 3.64 | -0.09 | -0.08 | -0.06 | 0.00 | 0.00 | 0.00 | 0.00 | 0.00 | 0.00 | 1.882 | 0.000 | 0.00 | 9.4 |
| 2.5 | 3.58 | 3.46 | 3.67 | -0.09 | -0.08 | -0.06 | 0.00 | 0.00 | 0.00 | 0.00 | 0.00 | 0.00 | 1.890 | 0.000 | 0.00 | 9.5 |
| 2.6 | 3.61 | 3.49 | 3.71 | -0.09 | -0.08 | -0.06 | 0.00 | 0.00 | 0.00 | 0.00 | 0.00 | 0.00 | 1.898 | 0.000 | 0.00 | 9.6 |
| 2.7 | 3.64 | 3.53 | 3.74 | -0.09 | -0.08 | -0.06 | 0.00 | 0.00 | 0.00 | 0.00 | 0.00 | 0.00 | 1.907 | 0.000 | 0.00 | 9.7 |
| 2.8 | 3.68 | 3.57 | 3.78 | -0.09 | -0.09 | -0.06 | 0.00 | 0.00 | 0.00 | 0.00 | 0.00 | 0.00 | 1.917 | 0.000 | 0.00 | 9.9 |
| 2.9 | 3.72 | 3.61 | 3.82 | -0.09 | -0.09 | -0.06 | 0.00 | 0.00 | 0.00 | 0.00 | 0.00 | 0.00 | 1.928 | 0.000 | 0.00 | 10.0 |
| 3.0 | 3.77 | 3.67 | 3.87 | -0.09 | -0.09 | -0.06 | 0.00 | 0.00 | 0.00 | 0.00 | 0.00 | 0.00 | 1.941 | 0.000 | 0.00 | 10.2 |
| 3.1 | 3.82 | 3.74 | 3.92 | -0.09 | -0.09 | -0.05 | 0.00 | 0.00 | 0.00 | 0.00 | 0.00 | 0.00 | 1.956 | 0.000 | 0.00 | 10.5 |
| 3.2 | 3.88 | 3.84 | 3.99 | -0.08 | -0.10 | -0.05 | 0.00 | 0.01 | 0.00 | 0.00 | 0.00 | 0.00 | 1.975 | 0.001 | 0.02 | 10.7 |
| 3.3 | 3.97 | 3.98 | 4.06 | -0.06 | -0.10 | -0.03 | 0.01 | 0.10 | 0.01 | 0.02 | 0.00 | 0.03 | 2.000 | 0.010 | 0.33 | 11.1 |
| 3.4 | 4.06 | 3.94 | 4.13 | -0.06 | -0.10 | -0.07 | 0.05 | 0.28 | 0.03 | 0.05 | 0.01 | 0.06 | 2.011 | 0.029 | 1.02 | 11.3 |
| 3.5 | 4.13 | 3.86 | 4.21 | -0.09 | -0.11 | -0.10 | 0.12 | 0.21 | 0.03 | 0.08 | 0.02 | 0.03 | 2.017 | 0.030 | 1.05 | 11.4 |
| 3.6 | 4.15 | 4.01 | 4.33 | -0.11 | -0.12 | -0.09 | 0.15 | 0.14 | 0.05 | 0.09 | 0.04 | 0.03 | 2.041 | 0.028 | 1.01 | 11.7 |
| 3.7 | 4.25 | 4.17 | 4.46 | -0.15 | -0.16 | -0.11 | 0.17 | 0.25 | 0.09 | 0.13 | 0.06 | 0.05 | 2.072 | 0.042 | 1.56 | 12.2 |
| 3.8 | 4.32 | 4.17 | 4.60 | -0.25 | -0.22 | -0.15 | 0.23 | 0.35 | 0.17 | 0.10 | 0.02 | 0.02 | 2.091 | 0.060 | 2.30 | 12.5 |
| 3.9 | 4.41 | 4.30 | 4.75 | -0.27 | -0.23 | -0.14 | 0.28 | 0.36 | 0.30 | 0.03 | -0.03 | -0.02 | 2.120 | 0.074 | 2.92 | 12.9 |
| 4.0 | 4.49 | 4.44 | 4.82 | -0.28 | -0.21 | -0.10 | 0.33 | 0.53 | 0.47 | -0.02 | -0.02 | 0.00 | 2.144 | 0.103 | 4.19 | 13.3 |
| 4.1 | 4.66 | 4.49 | 4.94 | -0.24 | -0.29 | -0.16 | 0.40 | 0.74 | 0.58 | -0.10 | -0.02 | 0.04 | 2.171 | 0.131 | 5.45 | 13.8 |
| 4.2 | 4.78 | 4.41 | 5.01 | -0.15 | -0.33 | -0.21 | 0.57 | 0.95 | 0.86 | -0.09 | -0.13 | -0.05 | 2.183 | 0.181 | 7.71 | 14.1 |
| 4.3 | 4.92 | 4.35 | 4.92 | -0.17 | -0.30 | -0.13 | 0.70 | 0.93 | 1.01 | -0.04 | -0.22 | -0.10 | 2.185 | 0.202 | 8.81 | 14.2 |
| 4.4 | 5.04 | 4.50 | 4.96 | -0.18 | -0.25 | -0.11 | 1.05 | 1.04 | 1.10 | -0.08 | -0.29 | -0.04 | 2.212 | 0.240 | 10.71 | 14.7 |
| 4.5 | 4.90 | 4.53 | 5.04 | -0.11 | -0.18 | -0.16 | 1.34 | 1.31 | 1.28 | -0.08 | -0.33 | -0.03 | 2.216 | 0.295 | 13.46 | 15.0 |
| 4.6 | 4.85 | 4.38 | 5.03 | -0.10 | -0.13 | -0.15 | 1.46 | 1.51 | 1.57 | 0.01 | -0.36 | -0.07 | 2.207 | 0.343 | 16.00 | 15.1 |
| 4.7 | 4.81 | 4.30 | 4.90 | -0.20 | -0.05 | -0.20 | 1.74 | 1.58 | 1.78 | 0.04 | -0.43 | -0.03 | 2.195 | 0.387 | 18.44 | 15.3 |
| 4.8 | 4.53 | 4.24 | 4.76 | -0.23 | 0.16 | -0.26 | 1.97 | 1.78 | 1.96 | -0.01 | -0.42 | -0.15 | 2.168 | 0.439 | 21.35 | 15.3 |
| 4.9 | 4.27 | 4.05 | 4.55 | -0.25 | 0.24 | -0.16 | 1.91 | 1.87 | 2.04 | -0.03 | -0.21 | -0.21 | 2.120 | 0.458 | 22.74 | 14.7 |
| 5.0 | 4.28 | 3.95 | 4.42 | -0.26 | 0.21 | -0.13 | 1.80 | 1.90 | 2.05 | -0.07 | -0.09 | -0.20 | 2.103 | 0.456 | 23.12 | 14.5 |
| 5.1 | 4.37 | 3.90 | 4.37 | -0.22 | 0.11 | -0.13 | 1.96 | 2.03 | 2.01 | -0.11 | 0.00 | -0.20 | 2.106 | 0.474 | 24.53 | 14.7 |
| 5.2 | 4.22 | 3.66 | 4.43 | -0.18 | 0.00 | -0.12 | 2.19 | 2.19 | 2.10 | -0.04 | -0.06 | -0.24 | 2.090 | 0.516 | 27.22 | 14.8 |
| 5.3 | 4.01 | 3.39 | 4.40 | -0.33 | 0.08 | -0.09 | 2.21 | 2.15 | 2.30 | -0.04 | -0.12 | -0.27 | 2.055 | 0.540 | 29.02 | 14.6 |
| 5.4 | 3.93 | 3.15 | 4.22 | -0.29 | 0.09 | -0.02 | 2.25 | 2.04 | 2.52 | -0.17 | 0.02 | -0.34 | 2.020 | 0.562 | 30.76 | 14.3 |
| 5.5 | 3.78 | 3.01 | 3.89 | -0.27 | -0.09 | 0.14 | 2.33 | 1.77 | 2.60 | -0.15 | 0.00 | -0.32 | 1.971 | 0.567 | 31.61 | 13.8 |
| 5.6 | 3.57 | 3.11 | 3.57 | -0.27 | -0.06 | 0.21 | 2.41 | 1.53 | 2.44 | -0.23 | -0.20 | -0.15 | 1.929 | 0.552 | 31.35 | 13.1 |
| 5.7 | 3.21 | 3.25 | 3.49 | -0.19 | 0.16 | 0.12 | 2.26 | 1.47 | 2.05 | -0.24 | -0.19 | -0.05 | 1.891 | 0.510 | 29.44 | 12.3 |
| 5.8 | 3.15 | 3.39 | 3.80 | -0.16 | 0.21 | 0.04 | 1.93 | 1.45 | 1.85 | -0.20 | 0.04 | -0.09 | 1.911 | 0.455 | 26.78 | 11.9 |
| 5.9 | 3.23 | 3.51 | 4.07 | -0.15 | 0.00 | 0.07 | 1.67 | 1.54 | 1.97 | -0.17 | 0.13 | -0.13 | 1.949 | 0.443 | 26.47 | 12.3 |
| 6.0 | 3.49 | 3.50 | 4.10 | -0.18 | -0.06 | 0.11 | 1.52 | 1.68 | 2.19 | -0.12 | 0.00 | -0.10 | 1.975 | 0.455 | 27.65 | 12.7 |
| 6.1 | 3.70 | 3.40 | 4.08 | -0.22 | -0.02 | 0.10 | 1.55 | 1.65 | 2.16 | -0.14 | 0.00 | -0.08 | 1.982 | 0.451 | 27.90 | 12.8 |
| 6.2 | 3.89 | 3.49 | 4.32 | -0.25 | -0.06 | 0.14 | 1.62 | 1.52 | 2.16 | -0.12 | 0.05 | -0.07 | 2.023 | 0.436 | 27.43 | 13.2 |
| 6.3 | 4.07 | 3.74 | 4.73 | -0.35 | -0.16 | 0.17 | 1.75 | 1.52 | 2.44 | -0.14 | -0.02 | 0.04 | 2.095 | 0.454 | 29.00 | 14.3 |
| 6.4 | 4.20 | 3.99 | 4.86 | -0.42 | -0.13 | 0.07 | 1.96 | 1.75 | 3.13 | -0.26 | -0.15 | 0.15 | 2.152 | 0.530 | 34.37 | 15.6 |
| 6.5 | 4.28 | 4.09 | 4.60 | -0.42 | -0.01 | -0.13 | 2.14 | 2.07 | 3.67 | -0.36 | -0.17 | 0.16 | 2.165 | 0.607 | 40.00 | 16.6 |
| 6.6 | 4.44 | 4.06 | 4.28 | -0.46 | 0.06 | -0.25 | 2.38 | 2.48 | 4.20 | -0.50 | -0.09 | -0.09 | 2.177 | 0.693 | 46.39 | 17.7 |
| 6.7 | 4.56 | 3.79 | 3.67 | -0.32 | 0.04 | -0.13 | 2.83 | 2.81 | 4.55 | -0.76 | 0.01 | -0.26 | 2.152 | 0.789 | 53.59 | 18.6 |
| 6.8 | 4.44 | 3.49 | 3.05 | -0.02 | -0.02 | 0.08 | 3.38 | 2.92 | 4.75 | -0.78 | 0.05 | -0.35 | 2.104 | 0.875 | 60.33 | 19.3 |
| 6.9 | 4.08 | 3.38 | 2.28 | 0.12 | -0.14 | 0.27 | 3.90 | 2.95 | 4.59 | -0.67 | 0.08 | -0.18 | 2.031 | 0.939 | 65.65 | 19.8 |
| 7.0 | 3.53 | 3.24 | 1.94 | 0.18 | -0.27 | 0.26 | 4.24 | 3.24 | 4.19 | -0.65 | -0.04 | 0.00 | 1.969 | 0.987 | 70.05 | 20.0 |
| 7.1 | 2.86 | 2.78 | 1.72 | 0.40 | -0.21 | 0.17 | 4.41 | 3.42 | 4.11 | -0.62 | -0.22 | 0.08 | 1.888 | 1.054 | 75.87 | 20.4 |
| 7.2 | 2.15 | 2.35 | 1.20 | 0.52 | -0.09 | 0.13 | 4.26 | 3.29 | 3.84 | -0.30 | -0.25 | 0.10 | 1.753 | 1.082 | 78.99 | 20.3 |
| 7.3 | 1.66 | 2.11 | 1.07 | 0.27 | -0.03 | 0.07 | 3.88 | 3.16 | 3.30 | -0.11 | -0.20 | 0.15 | 1.646 | 1.048 | 77.51 | 18.9 |
| 7.4 | 1.32 | 1.75 | 1.13 | 0.22 | -0.07 | -0.04 | 3.42 | 2.99 | 3.06 | -0.25 | -0.17 | 0.15 | 1.557 | 1.014 | 76.06 | 17.8 |
| 7.5 | 1.22 | 1.59 | 1.02 | 0.28 | -0.08 | -0.07 | 2.91 | 2.57 | 2.94 | -0.19 | -0.28 | 0.03 | 1.476 | 0.951 | 72.30 | 16.2 |
| 7.6 | 1.31 | 1.64 | 0.83 | 0.24 | 0.09 | -0.04 | 2.52 | 2.35 | 2.63 | -0.13 | -0.32 | 0.05 | 1.424 | 0.878 | 67.64 | 14.6 |
| 7.7 | 1.45 | 1.63 | 0.88 | 0.19 | 0.17 | -0.08 | 2.32 | 2.15 | 2.22 | -0.12 | -0.19 | 0.03 | 1.398 | 0.798 | 62.27 | 12.8 |
| 7.8 | 1.50 | 1.69 | 1.06 | 0.20 | 0.15 | -0.09 | 2.19 | 1.99 | 2.01 | -0.15 | -0.09 | -0.01 | 1.400 | 0.737 | 58.28 | 11.4 |
| 7.9 | 1.52 | 1.73 | 1.15 | 0.23 | 0.09 | -0.07 | 1.98 | 1.85 | 1.89 | -0.09 | -0.03 | -0.06 | 1.392 | 0.685 | 54.86 | 10.3 |
| 8.0 | 1.71 | 1.83 | 1.24 | 0.19 | -0.02 | -0.03 | 1.78 | 1.71 | 1.76 | -0.03 | -0.02 | -0.06 | 1.407 | 0.621 | 50.36 | 9.1 |
| 8.1 | 1.89 | 1.97 | 1.32 | 0.12 | -0.09 | -0.04 | 1.75 | 1.64 | 1.64 | 0.00 | -0.12 | -0.06 | 1.438 | 0.583 | 47.89 | 8.6 |
| 8.2 | 2.03 | 2.07 | 1.46 | 0.06 | -0.04 | 0.01 | 1.74 | 1.64 | 1.52 | -0.05 | -0.22 | -0.10 | 1.470 | 0.556 | 46.19 | 8.3 |
| 8.3 | 2.10 | 2.15 | 1.58 | 0.07 | 0.07 | 0.05 | 1.79 | 1.66 | 1.51 | -0.08 | -0.25 | -0.06 | 1.498 | 0.552 | 46.41 | 8.5 |
| 8.4 | 2.14 | 2.19 | 1.63 | 0.05 | 0.11 | 0.06 | 1.73 | 1.65 | 1.46 | -0.07 | -0.18 | -0.02 | 1.507 | 0.535 | 45.55 | 8.3 |
| 8.5 | 2.32 | 2.28 | 1.71 | 0.02 | 0.09 | 0.04 | 1.74 | 1.69 | 1.39 | -0.13 | -0.17 | 0.02 | 1.541 | 0.521 | 44.90 | 8.4 |
| 8.6 | 2.41 | 2.29 | 1.82 | 0.07 | 0.13 | 0.00 | 1.88 | 1.75 | 1.31 | -0.15 | -0.19 | 0.03 | 1.565 | 0.526 | 45.82 | 8.7 |
| 8.7 | 2.39 | 2.29 | 1.99 | 0.08 | 0.16 | -0.02 | 1.96 | 1.76 | 1.29 | -0.12 | -0.15 | 0.01 | 1.582 | 0.528 | 46.57 | 8.9 |
| 8.8 | 2.46 | 2.35 | 2.15 | 0.03 | 0.17 | -0.02 | 2.02 | 1.75 | 1.33 | -0.13 | -0.12 | 0.00 | 1.612 | 0.527 | 47.04 | 9.2 |
| 8.9 | 2.44 | 2.42 | 2.24 | 0.02 | 0.18 | 0.00 | 2.20 | 1.84 | 1.46 | -0.22 | -0.09 | -0.01 | 1.637 | 0.559 | 50.46 | 9.9 |
| 9.0 | 2.30 | 2.41 | 2.24 | 0.13 | 0.18 | 0.01 | 2.25 | 1.96 | 1.52 | -0.30 | -0.06 | 0.02 | 1.632 | 0.585 | 53.40 | 10.3 |
| 9.1 | 2.25 | 2.35 | 2.31 | 0.26 | 0.17 | -0.01 | 2.24 | 2.01 | 1.52 | -0.23 | -0.04 | 0.04 | 1.628 | 0.591 | 54.50 | 10.4 |
| 9.2 | 2.25 | 2.33 | 2.42 | 0.27 | 0.16 | -0.05 | 2.25 | 2.04 | 1.62 | -0.12 | -0.02 | 0.03 | 1.642 | 0.600 | 55.99 | 10.7 |
| 9.3 | 2.20 | 2.30 | 2.42 | 0.23 | 0.17 | -0.05 | 2.30 | 2.11 | 1.79 | -0.07 | 0.01 | 0.01 | 1.644 | 0.628 | 59.20 | 11.1 |
| 9.4 | 2.17 | 2.25 | 2.34 | 0.23 | 0.13 | -0.03 | 2.35 | 2.17 | 1.81 | -0.05 | 0.06 | 0.00 | 1.635 | 0.645 | 61.49 | 11.2 |
| 9.5 | 2.07 | 2.15 | 2.42 | 0.20 | 0.07 | 0.00 | 2.39 | 2.18 | 1.86 | 0.01 | 0.04 | 0.03 | 1.627 | 0.658 | 63.34 | 11.4 |
| 9.6 | 1.99 | 2.16 | 2.36 | 0.14 | 0.07 | -0.05 | 2.36 | 2.17 | 2.01 | 0.01 | 0.00 | 0.10 | 1.620 | 0.673 | 65.46 | 11.5 |
| 9.7 | 1.97 | 2.11 | 2.29 | 0.14 | 0.09 | -0.14 | 2.29 | 2.24 | 2.01 | 0.01 | 0.02 | 0.10 | 1.607 | 0.678 | 66.65 | 11.5 |
| 9.8 | 2.01 | 2.08 | 2.32 | 0.08 | 0.05 | -0.19 | 2.35 | 2.26 | 2.05 | 0.04 | 0.06 | 0.03 | 1.616 | 0.688 | 68.32 | 11.7 |
| 9.9 | 1.87 | 2.01 | 2.25 | 0.02 | -0.01 | -0.20 | 2.37 | 2.34 | 2.16 | -0.02 | 0.03 | -0.04 | 1.599 | 0.716 | 71.88 | 12.1 |
| 10.0 | 1.90 | 1.91 | 2.19 | 0.04 | -0.03 | -0.16 | 2.28 | 2.39 | 2.14 | -0.11 | -0.03 | -0.10 | 1.585 | 0.717 | 72.71 | 11.9 |
| 10.1 | 1.95 | 1.72 | 2.19 | 0.11 | -0.02 | -0.11 | 2.38 | 2.39 | 2.20 | -0.12 | -0.10 | -0.08 | 1.580 | 0.736 | 75.38 | 12.3 |
| 10.2 | 1.82 | 1.63 | 2.14 | 0.13 | 0.06 | -0.18 | 2.47 | 2.27 | 2.27 | -0.10 | -0.14 | -0.04 | 1.558 | 0.750 | 77.50 | 12.4 |
| 10.3 | 1.75 | 1.60 | 2.05 | 0.16 | 0.14 | -0.23 | 2.45 | 2.22 | 2.37 | -0.10 | -0.08 | -0.16 | 1.543 | 0.760 | 79.39 | 12.5 |
| 10.4 | 1.68 | 1.58 | 1.91 | 0.19 | 0.09 | -0.14 | 2.47 | 2.16 | 2.37 | -0.06 | 0.01 | -0.25 | 1.521 | 0.767 | 80.88 | 12.4 |
| 10.5 | 1.59 | 1.55 | 1.83 | 0.17 | 0.01 | -0.04 | 2.51 | 2.15 | 2.35 | -0.02 | -0.05 | -0.22 | 1.503 | 0.778 | 82.78 | 12.5 |
| 10.6 | 1.41 | 1.51 | 1.75 | 0.14 | 0.08 | -0.06 | 2.47 | 2.10 | 2.32 | -0.03 | -0.14 | -0.19 | 1.471 | 0.780 | 83.83 | 12.4 |
| 10.7 | 1.34 | 1.51 | 1.68 | 0.16 | 0.18 | -0.03 | 2.33 | 2.12 | 2.27 | -0.06 | -0.09 | -0.23 | 1.451 | 0.772 | 83.72 | 12.2 |
| 10.8 | 1.34 | 1.40 | 1.67 | 0.21 | 0.17 | 0.02 | 2.24 | 2.10 | 2.21 | -0.02 | -0.01 | -0.22 | 1.432 | 0.763 | 83.52 | 11.9 |
| 10.9 | 1.35 | 1.33 | 1.67 | 0.19 | 0.13 | 0.02 | 2.22 | 2.02 | 2.26 | 0.01 | 0.00 | -0.20 | 1.424 | 0.760 | 83.91 | 11.8 |
| 11.0 | 1.30 | 1.33 | 1.56 | 0.19 | 0.13 | 0.04 | 2.21 | 1.92 | 2.24 | 0.03 | 0.00 | -0.22 | 1.403 | 0.758 | 84.52 | 11.6 |
| 11.1 | 1.24 | 1.32 | 1.51 | 0.16 | 0.14 | 0.09 | 2.14 | 1.91 | 2.19 | 0.05 | 0.02 | -0.21 | 1.386 | 0.751 | 84.49 | 11.4 |
| 11.2 | 1.24 | 1.26 | 1.48 | 0.15 | 0.12 | 0.11 | 2.06 | 1.80 | 2.15 | 0.05 | 0.04 | -0.19 | 1.366 | 0.733 | 83.21 | 11.0 |
| 11.3 | 1.26 | 1.33 | 1.45 | 0.12 | 0.12 | 0.13 | 2.07 | 1.71 | 2.13 | 0.04 | 0.02 | -0.18 | 1.367 | 0.720 | 82.50 | 10.7 |
| 11.4 | 1.20 | 1.38 | 1.39 | 0.16 | 0.13 | 0.19 | 2.02 | 1.70 | 2.10 | 0.02 | 0.06 | -0.16 | 1.355 | 0.716 | 82.76 | 10.6 |
| 11.5 | 1.20 | 1.39 | 1.35 | 0.17 | 0.10 | 0.20 | 1.98 | 1.67 | 1.98 | 0.09 | 0.07 | -0.08 | 1.343 | 0.699 | 81.51 | 10.2 |
| 11.6 | 1.17 | 1.45 | 1.44 | 0.11 | 0.09 | 0.17 | 1.93 | 1.66 | 1.92 | 0.11 | 0.05 | -0.04 | 1.348 | 0.682 | 80.18 | 9.9 |
| 11.7 | 1.20 | 1.45 | 1.47 | 0.09 | 0.13 | 0.16 | 1.86 | 1.70 | 1.96 | 0.08 | 0.08 | -0.04 | 1.355 | 0.679 | 80.58 | 9.8 |
| 11.8 | 1.22 | 1.44 | 1.47 | 0.09 | 0.09 | 0.18 | 1.88 | 1.70 | 1.99 | 0.10 | 0.14 | 0.01 | 1.358 | 0.684 | 81.76 | 9.9 |
| 11.9 | 1.18 | 1.41 | 1.43 | 0.06 | 0.01 | 0.12 | 1.87 | 1.69 | 2.03 | 0.09 | 0.14 | 0.05 | 1.347 | 0.691 | 83.36 | 10.0 |
| 12.0 | 1.16 | 1.42 | 1.35 | 0.08 | -0.04 | 0.09 | 1.81 | 1.64 | 2.02 | 0.06 | 0.08 | 0.05 | 1.332 | 0.684 | 83.14 | 9.8 |
| 12.1 | 1.18 | 1.45 | 1.30 | 0.08 | -0.02 | 0.06 | 1.76 | 1.63 | 1.98 | 0.09 | 0.02 | 0.04 | 1.328 | 0.674 | 82.72 | 9.6 |
| 12.2 | 1.21 | 1.47 | 1.25 | 0.04 | 0.03 | 0.05 | 1.75 | 1.61 | 1.91 | 0.11 | 0.00 | 0.00 | 1.323 | 0.664 | 82.14 | 9.4 |
| 12.3 | 1.20 | 1.55 | 1.29 | 0.01 | 0.07 | 0.08 | 1.76 | 1.66 | 1.83 | 0.07 | 0.04 | 0.00 | 1.333 | 0.655 | 81.70 | 9.3 |
| 12.4 | 1.17 | 1.51 | 1.34 | 0.04 | 0.04 | 0.07 | 1.73 | 1.79 | 1.84 | 0.04 | 0.07 | 0.03 | 1.337 | 0.668 | 84.01 | 9.5 |
| 12.5 | 1.17 | 1.37 | 1.32 | 0.06 | 0.01 | 0.07 | 1.70 | 1.81 | 1.87 | 0.08 | 0.06 | 0.04 | 1.321 | 0.678 | 85.94 | 9.6 |
| 12.6 | 1.16 | 1.30 | 1.28 | 0.01 | -0.01 | 0.05 | 1.69 | 1.72 | 1.84 | 0.10 | 0.04 | 0.06 | 1.302 | 0.671 | 85.66 | 9.4 |
| 12.7 | 1.13 | 1.30 | 1.29 | -0.02 | 0.03 | 0.01 | 1.65 | 1.66 | 1.83 | 0.03 | 0.00 | 0.07 | 1.295 | 0.661 | 85.14 | 9.2 |
| 12.8 | 1.13 | 1.31 | 1.23 | 0.06 | 0.07 | -0.03 | 1.56 | 1.61 | 1.82 | 0.02 | 0.05 | 0.03 | 1.283 | 0.649 | 84.20 | 8.9 |
| 12.9 | 1.19 | 1.33 | 1.23 | 0.05 | 0.02 | 0.00 | 1.52 | 1.60 | 1.73 | 0.07 | 0.09 | 0.00 | 1.283 | 0.630 | 82.42 | 8.5 |
| 13.0 | 1.25 | 1.32 | 1.29 | 0.02 | -0.01 | 0.01 | 1.51 | 1.58 | 1.72 | 0.08 | 0.07 | 0.00 | 1.293 | 0.620 | 81.65 | 8.3 |
| 13.1 | 1.28 | 1.32 | 1.30 | -0.01 | -0.02 | 0.00 | 1.55 | 1.57 | 1.75 | 0.05 | 0.05 | 0.02 | 1.299 | 0.623 | 82.78 | 8.4 |
| 13.5 | 1.27 | 1.37 | 1.23 | -0.01 | -0.01 | -0.03 | 1.55 | 1.48 | 1.66 | 0.07 | 0.04 | -0.02 | 1.288 | 0.607 | 83.07 | 8.1 |
| 14.0 | 1.29 | 1.38 | 1.21 | -0.02 | -0.04 | 0.06 | 1.48 | 1.39 | 1.65 | 0.00 | 0.04 | -0.04 | 1.280 | 0.589 | 83.64 | 7.7 |
| 14.5 | 1.48 | 1.60 | 1.30 | 0.06 | -0.03 | 0.03 | 1.52 | 1.44 | 1.50 | 0.03 | 0.00 | -0.02 | 1.331 | 0.558 | 82.07 | 7.4 |
| 15.0 | 1.67 | 1.81 | 1.52 | 0.06 | 0.02 | 0.08 | 1.94 | 2.01 | 1.72 | 0.12 | 0.01 | 0.02 | 1.447 | 0.652 | 99.10 | 9.7 |
| 15.5 | 0.77 | 0.81 | 1.19 | -0.16 | -0.05 | 0.06 | 1.97 | 2.05 | 1.77 | 0.12 | 0.02 | 0.07 | 1.237 | 0.780 | 122.60 | 12.0 |
| 16.0 | 1.01 | 1.02 | 1.12 | -0.03 | -0.02 | 0.05 | 1.62 | 1.53 | 1.60 | -0.01 | -0.07 | -0.03 | 1.215 | 0.651 | 105.62 | 8.8 |
| 16.5 | 1.11 | 1.13 | 1.27 | -0.08 | 0.03 | 0.02 | 1.64 | 1.52 | 1.53 | 0.01 | -0.05 | 0.04 | 1.249 | 0.625 | 104.57 | 8.3 |
| 17.0 | 1.09 | 1.21 | 1.32 | -0.04 | 0.07 | 0.03 | 1.66 | 1.63 | 1.70 | -0.01 | -0.01 | -0.01 | 1.277 | 0.652 | 112.31 | 9.0 |
| 17.5 | 1.15 | 1.07 | 1.21 | -0.04 | -0.02 | 0.03 | 1.73 | 1.83 | 1.89 | -0.03 | 0.03 | 0.01 | 1.283 | 0.709 | 125.76 | 10.2 |
| 18.0 | 1.05 | 0.93 | 1.15 | -0.07 | 0.01 | 0.03 | 1.94 | 1.90 | 2.06 | -0.13 | 0.02 | 0.03 | 1.279 | 0.770 | 140.42 | 11.6 |
| 18.5 | 0.58 | 0.69 | 0.77 | 0.10 | 0.00 | -0.03 | 1.95 | 1.90 | 2.30 | -0.11 | -0.01 | 0.04 | 1.191 | 0.860 | 161.30 | 14.0 |
| 19.0 | 0.38 | 0.40 | 0.36 | 0.07 | -0.03 | 0.04 | 1.84 | 1.85 | 2.00 | -0.01 | -0.07 | 0.04 | 1.077 | 0.881 | 169.57 | 15.4 |
| 19.5 | 0.27 | 0.31 | 0.13 | 0.05 | 0.00 | -0.05 | 1.63 | 1.64 | 1.75 | -0.01 | 0.01 | 0.01 | 0.980 | 0.853 | 168.60 | 15.7 |
| 20.0 | 0.25 | 0.18 | 0.16 | 0.05 | 0.05 | -0.07 | 1.36 | 1.46 | 1.47 | 0.00 | 0.03 | -0.03 | 0.907 | 0.790 | 160.18 | 14.9 |
| 20.5 | 0.27 | 0.28 | 0.20 | 0.03 | 0.00 | -0.03 | 1.34 | 1.27 | 1.37 | 0.03 | 0.06 | -0.03 | 0.894 | 0.741 | 153.92 | 13.6 |
| 21.0 | 0.30 | 0.34 | 0.24 | 0.01 | -0.04 | 0.01 | 1.18 | 1.12 | 1.23 | 0.02 | 0.01 | -0.07 | 0.868 | 0.678 | 144.26 | 12.1 |
| 21.5 | 0.36 | 0.44 | 0.30 | 0.01 | -0.04 | 0.04 | 1.18 | 1.17 | 1.20 | 0.01 | -0.03 | 0.00 | 0.896 | 0.661 | 144.08 | 11.2 |
| 22.0 | 0.34 | 0.36 | 0.29 | 0.02 | -0.02 | 0.00 | 1.14 | 1.21 | 1.17 | -0.02 | -0.01 | 0.03 | 0.880 | 0.666 | 148.61 | 11.5 |
| 22.5 | 0.34 | 0.28 | 0.29 | -0.03 | 0.01 | -0.03 | 1.13 | 1.09 | 1.11 | -0.01 | -0.03 | -0.02 | 0.852 | 0.651 | 148.49 | 11.6 |
| 23.0 | 0.24 | 0.27 | 0.26 | 0.00 | 0.03 | 0.02 | 1.12 | 1.07 | 1.13 | -0.05 | -0.01 | 0.00 | 0.836 | 0.663 | 154.56 | 12.2 |
| 23.5 | 0.21 | 0.25 | 0.19 | 0.03 | 0.03 | 0.00 | 1.04 | 1.00 | 1.12 | -0.02 | 0.01 | 0.01 | 0.804 | 0.655 | 156.09 | 12.7 |
| 24.0 | 0.22 | 0.24 | 0.19 | 0.01 | 0.01 | 0.00 | 0.95 | 0.95 | 0.97 | -0.01 | 0.02 | 0.01 | 0.773 | 0.617 | 150.11 | 12.3 |
| 24.5 | 0.21 | 0.23 | 0.15 | 0.02 | 0.00 | -0.02 | 0.92 | 0.91 | 0.96 | -0.01 | 0.01 | -0.02 | 0.757 | 0.614 | 152.52 | 12.6 |
| 25.0 | 0.16 | 0.22 | 0.13 | 0.02 | 0.00 | -0.01 | 0.90 | 0.88 | 0.91 | -0.02 | -0.01 | -0.02 | 0.736 | 0.611 | 154.72 | 13.1 |

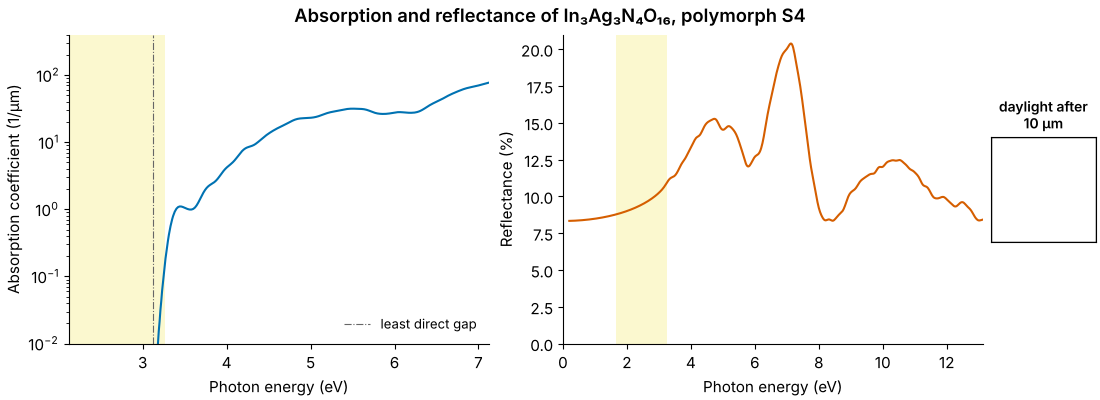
The absorption coefficient of the mean permittivity (left), and the reflectance face on as a mean over polarisations, smoothed by 0.05 eV (middle), moved up by 1.20 eV to HSE06's gap. Yellow marks the visible range. The square is the colour of daylight after 10 µm of the crystal, with no loss to reflection.

Daylight that has passed 10 µm of the crystal has the CIELAB coordinates L* 100, a* 0, b* 0, which is colourless. With no shift it has L* 44, a* 81, b* 76, which is red. Daylight and the eye are the CIE's standards, D65 and the observer of 1931. Excitons, which are left out, absorb below the gap, and so could colour it.

These are the most prominent peaks of the mean ε₂ between bands below 13 eV, after smoothing by 0.1 eV. The shares are those of the transitions within 0.25 eV of each, by the shells on which they start and end.

| Energy (eV) | ε₂ | Largest shares |
| --- | --- | --- |
| 5.40 | 2.23 | Ag d → O p 25%, Ag d → N p 19% and O p → O p 15% |
| 7.06 | 3.89 | O p → O p 33%, O p → N p 24% and Ag d → O p 9% |
| 10.32 | 2.34 | O p → O p 19%, Ag d → O p 12% and O p → In s 12% |

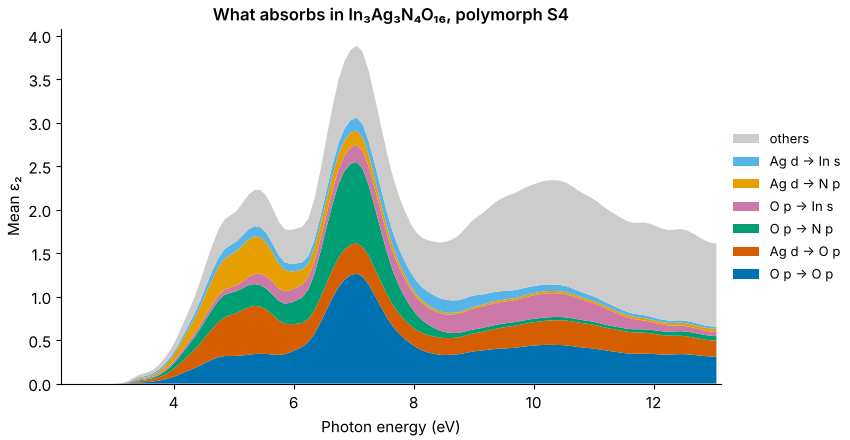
The mean ε₂, moved up by 1.20 eV to HSE06's gap, smoothed by 0.1 eV and split by the shells on which its transitions start and end. The shares are those at the coarser mesh's points, by the states' weights in the atoms' spheres.

#### Energy loss and films

A fast electron loses energy in proportion to −Im(1/ε), which peaks at a plasmon, where ε₁ passes through zero. A peak at which ε₁ stays far from zero comes from transitions between bands, and the main plasmon can lie above the range shown. Local fields, which are left out, move such peaks, and transitions above 30 eV count here only by their static part. The curve is highest near the end of its range, and isn't reliable there, since local fields can damp such a rise strongly and the calculated bands are running out.

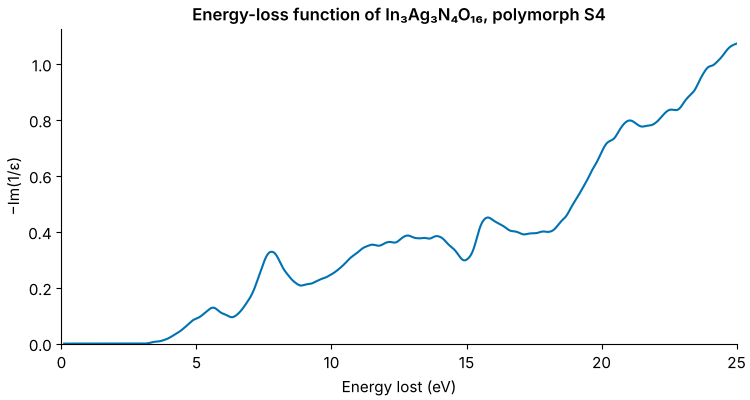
The loss function of the mean permittivity, as fast electrons would see it at small angles, moved up by 1.20 eV to HSE06's gap, smoothed by 0.1 eV.

| Peak (eV) | −Im(1/ε) | ε₁ there | ε₂ there |
| --- | --- | --- | --- |
| 7.78 | 0.33 | 1.40 | 2.09 |

A free-standing film of thickness d passes the share |(1 − r²) e^(iδ) / (1 − r² e^(2iδ))|² of the light, with r = (√ε − 1)/(√ε + 1) and δ = 2π √ε d/λ. The table gives it in %, for the mean permittivity.

| Wavelength (nm) | 50 nm | 200 nm | 1000 nm |
| --- | --- | --- | --- |
| 193 | 12.7 | 0.1 | 0.0 |
| 248 | 26.2 | 0.8 | 0.0 |
| 355 | 61.9 | 61.0 | 25.7 |
| 405 | 66.0 | 97.3 | 69.7 |
| 486 | 70.8 | 68.9 | 85.5 |
| 589 | 76.4 | 80.6 | 75.6 |
| 656 | 79.5 | 93.7 | 74.3 |
| 1064 | 90.3 | 77.9 | 71.9 |
| 1550 | 95.0 | 71.5 | 76.0 |
| 2500 | 98.0 | 80.1 | 72.0 |

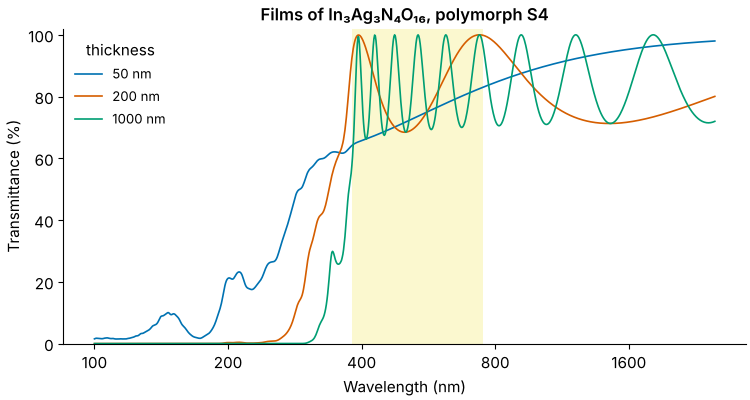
The transmittance of free-standing films of fine grains, with their interference fringes, moved up by 1.20 eV to HSE06's gap. Yellow marks the visible range.

#### Refractive index

Under the gap the principal indices are the roots of the tensor's eigenvalues, and the birefringence is the greatest less the least. The lattice's part, which lowers the index in the infrared, is left out.

| Wavelength (nm) | Least | Middle | Greatest | Mean | Birefringence |
| --- | --- | --- | --- | --- | --- |
| 486 | 1.843 | 1.904 | 1.933 | 1.894 | 0.090 |
| 589 | 1.814 | 1.874 | 1.901 | 1.863 | 0.087 |
| 656 | 1.803 | 1.863 | 1.889 | 1.852 | 0.086 |
| 1064 | 1.778 | 1.837 | 1.861 | 1.826 | 0.083 |
| 1550 | 1.771 | 1.830 | 1.853 | 1.818 | 0.082 |
| 2500 | 1.767 | 1.826 | 1.849 | 1.814 | 0.082 |
| 5000 | 1.765 | 1.824 | 1.846 | 1.812 | 0.081 |

The Abbe number is (n₅₈₉ − 1)/(n₄₈₆ − n₆₅₆) = 0.8629/0.04197 = 21. Infrared phonons and excitons, which are missing, would both lower it.

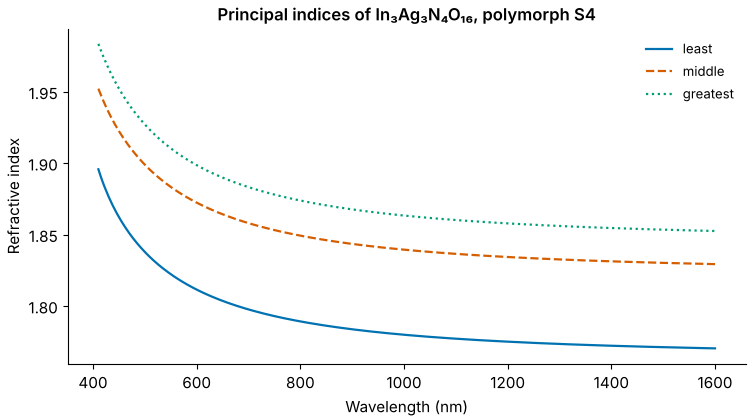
The three principal refractive indices where the crystal doesn't absorb by direct transitions, moved up by 1.20 eV to HSE06's gap. The lattice's part is left out.

Up to 2.34 eV the mean permittivity fits Sellmeier's form n² = 2.1684 + 1.1130 λ²/(λ² − 0.05072), with λ in µm, and misses by 8.0e-05 as a root mean square. From it come the group index, n − λ dn/dλ, and the dispersion of the group velocity, λ³/(2πc²) d²n/dλ². The lattice's part, which turns the dispersion negative in the infrared, is left out.

| Wavelength (nm) | Index | Group index | Dispersion (fs²/mm) |
| --- | --- | --- | --- |
| 589 | 1.863 | 1.983 | 452 |
| 656 | 1.852 | 1.943 | 368 |
| 1064 | 1.826 | 1.856 | 179 |
| 1550 | 1.818 | 1.832 | 114 |
| 2500 | 1.814 | 1.819 | 68 |

#### Excitons

The band structure's run gave the edges' curvatures along x, y and z, as inverse masses in units of the free electron's: 0.241, 0.346, 0.210 for holes and 2.310, 2.341, 0.819 for electrons. Their means are 0.266 and 1.823, so the reduced mass is μ = 1/(0.266 + 1.823) = 0.479. With the electronic permittivity ε = 3.28, the hydrogen model binds an exciton by 13.606 eV × μ/ε² = 605 meV, at a radius of 0.529 Å × ε/μ = 3.6 Å. That radius is under 8 Å, the least at which the model is trusted here, so the number only says that the exciton is tightly bound.

#### As a solar absorber

A film of thickness d with a mirror behind it absorbs the share 1 − exp(−2αd) of each energy in the standard spectrum AM1.5G (ASTM G173, 1000 W/m²), which gives its short-circuit current J. Its dark current is taken as the emission of a perfect absorber with its gap of 3.1211 eV, without spin–orbit coupling, at 300 K: J₀ = 2πq (kT)³ (x² + 2x + 2) exp(−x)/(h³c²) = 1.50e-46 mA/cm², with q the electron's charge and x the gap over kT. So a weak edge lowers the current, and isn't allowed to raise the open-circuit voltage, V = kT ln(J/J₀ + 1)/q. The efficiency is the greatest power on the diode's curve, J × V × the fill factor, over the sunlight's. All the sunlight above the gap would give 1.3 mA/cm² and 3.3%, which is Shockley and Queisser's limit. Defects, reflection and transport are left out.

| Thickness (nm) | J (mA/cm²) | Share of the light above the gap (%) | V (V) | Fill factor | Efficiency (%) |
| --- | --- | --- | --- | --- | --- |
| 50 | 0.10 | 8 | 2.668 | 0.946 | 0.3 |
| 100 | 0.19 | 15 | 2.684 | 0.946 | 0.5 |
| 200 | 0.32 | 25 | 2.699 | 0.946 | 0.8 |
| 500 | 0.58 | 46 | 2.714 | 0.947 | 1.5 |
| 1000 | 0.77 | 60 | 2.721 | 0.947 | 2.0 |
| 2000 | 0.89 | 70 | 2.725 | 0.947 | 2.3 |
| 5000 | 0.98 | 77 | 2.727 | 0.947 | 2.5 |

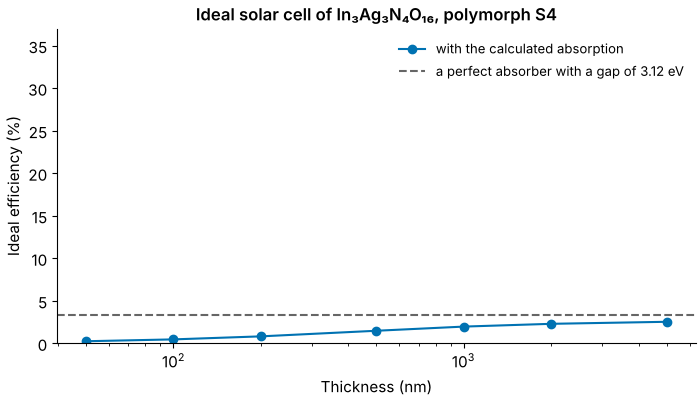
An ideal solar cell's efficiency against the film's thickness, with two passes of the light and a perfect absorber's dark current.

#### Error bars

Each value was found again from the coarser mesh's spectrum, and with the gap raised by its own error bar. Its error bar is the root of the sum of the two changes' squares. That covers the sampling of the Brillouin zone alone. The last column has each value with r²SCAN+rVV10's own gap, and so shows how much it hangs on the functional. Neither covers excitons, local fields or the lattice's motion.

|  | Finer mesh | Coarser mesh | Gap raised by its error bar | ± | With no shift |
| --- | --- | --- | --- | --- | --- |
| Mean electronic permittivity after the shift | 3.281 | 3.280 | 3.278 | 0.003 | 3.659 |
| Least principal permittivity | 3.113 | 3.109 | 3.111 | 0.005 | 3.457 |
| Greatest principal permittivity | 3.407 | 3.412 | 3.404 | 0.006 | 3.815 |
| Mean index at 589 nm | 1.8629 | 1.8623 | 1.8617 | 0.0013 | – |
| Birefringence at 589 nm without local fields | 0.0873 | 0.0907 | 0.0872 | 0.0034 | – |
| Abbe number | 20.6 | 20.8 | 20.7 | 0.3 | – |
| Energy at which absorption first reaches 1 per µm (eV) | 3.397 | 3.497 | 3.409 | 0.101 | 2.496 |
| Absorption 0.5 eV above the least direct gap (1/µm) | 1.06 | 1.66 | 1.07 | 0.60 | 0.69 |
| Absorption 1 eV above the least direct gap (1/µm) | 5.89 | 6.12 | 5.92 | 0.23 | 4.11 |
| Ideal solar efficiency of a 500 nm film (%) | 1.48 | 1.13 | 1.44 | 0.36 | 12.71 |
| Ideal solar efficiency of a 2 µm film (%) | 2.30 | 1.58 | 2.24 | 0.72 | 18.36 |
| Solar limit of a perfect absorber with the same gap (%) | 3.28 | 3.28 | 3.21 | 0.07 | 24.52 |
| Reflectance at 589 nm (%) | 9.09 | 9.08 | 9.07 | 0.02 | 11.83 |

The error bar of HSE06's gaps is the 0.0121 eV between its two meshes, and covers the mesh alone.

#### Limits

The shift rests on HSE06. Another hybrid can give another gap, which the error bars don't cover.

The exciton's radius is too small for the hydrogen model, so its binding is only a rough size.

Local fields differ between the axes, so they can change the birefringence by far more than its error bar here. A self-consistent response to a field includes them, and this spectrum doesn't.

Gaussians at a few k-points give the absorption just above the edge as separate bumps, and what they spill under the least direct gap is cut from ε₂ but kept in ε₁. So the onset and any thin film's efficiency are rough.

```

mean index at 589 nm: 1.920, not 1.863 (3% more)
local fields are still left out, and the other values, tables and pictures keep the first bands
wall time: 995 s on 16 CPU cores (AMD EPYC)
```

Further known sources of error: the limited number of empty bands.

## Carrier masses of In3Ag3N4O16 (S4)

The bands are VASP's, in r²SCAN, with a Hubbard U where the polymorph has one.

The values are those of state S4, which stands for the polymorph.

### The bands

The cell, in Å, is the one relaxed in r²SCAN+rVV10, with 52 atoms. Tensors below are in its Cartesian frame, directions in square brackets are the nearest short multiples of its vectors, within 8°, and k-points are fractions of its reciprocal vectors.

```
    5.9672    -0.0016     0.0011
   -0.3076    10.3610    -0.0212
   -1.8950    -4.9979    10.6203
```

The density was found in r²SCAN without spin–orbit coupling, in VASP, with plane waves to 500 eV on a 5×3×3 mesh. rVV10, which serves the forces, is left out.

VASP printed these iterations, with the energy, its change and the residuals:

```
       N       E                     dE             d eps       ncg     rms          rms(c)
DAV:   1    -0.552008775701E+03   -0.55201E+03   -0.96767E+00 18136   0.224E+01    0.377E+00
DAV:   2    -0.552021616671E+03   -0.12841E-01   -0.14073E+00 23736   0.939E+00    0.302E+00
DAV:   3    -0.552034715059E+03   -0.13098E-01   -0.27975E-01 23832   0.366E+00    0.203E+00
DAV:   4    -0.552041378067E+03   -0.66630E-02   -0.69414E-02 23008   0.248E+00    0.677E-01
DAV:   5    -0.552040210414E+03    0.11677E-02   -0.15245E-02 22320   0.109E+00    0.194E-01
DAV:   6    -0.552040422313E+03   -0.21190E-03   -0.52337E-03 21800   0.539E-01    0.137E-01
DAV:   7    -0.552040535752E+03   -0.11344E-03   -0.12357E-03 16384   0.319E-01    0.982E-02
DAV:   8    -0.552040530182E+03    0.55690E-05   -0.19074E-04 10096   0.208E-01    0.270E-02
DAV:   9    -0.552040546570E+03   -0.16387E-04   -0.90710E-05  9592   0.141E-01    0.996E-03
DAV:  10    -0.552040553631E+03   -0.70615E-05   -0.56616E-05  9568   0.134E-01
   1 F= -.55204055E+03 E0= -.55204055E+03  d E =-.827336E-11
```

Transport needs the bands' slopes within a few kT of each edge, which a uniform mesh smooths over where a valley is narrow. So the levels were found on an 8×6×4 mesh, and its spacing was then halved, up to three times, wherever a band bends sharply near an edge. That gave 159 distinct k-points, 100 of them on the uniform mesh. 21 valence and 8 conduction bands come within 1.2 eV of the edges, and BoltzTraP2 fitted each by a Fourier series that reaches 104 Å in real space. The density, the levels and the fit took 18278 s on 16 CPUs (AMD EPYC).

These are the levels in eV that VASP returned at those k-points, beginning with the nearest to either edge. V1 is the highest valence level and C1 the lowest conduction level.

| k | V3 | V2 | V1 | C1 | C2 | C3 |
| --- | --- | --- | --- | --- | --- | --- |
| (0, 0, 0) | 2.5044 | 2.5728 | 2.7686 | 4.7306 | 5.3413 | 5.5114 |
| (0.062, 0, 0) | 2.5008 | 2.5733 | 2.7652 | 4.7675 | 5.3405 | 5.5159 |
| (0, 0.083, 0) | 2.5081 | 2.5743 | 2.7645 | 4.7552 | 5.3422 | 5.5124 |
| (0, 0, 0.125) | 2.5081 | 2.5818 | 2.7642 | 4.7466 | 5.3408 | 5.5126 |
| (0, 0.083, −0.125) | 2.5024 | 2.5804 | 2.7636 | 4.7599 | 5.3412 | 5.5097 |
| (0.062, 0, 0.125) | 2.5080 | 2.5769 | 2.7636 | 4.7848 | 5.3388 | 5.5227 |
| (0.062, −0.083, 0.125) | 2.4989 | 2.5724 | 2.7635 | 4.8006 | 5.3354 | 5.5183 |
| (0.062, −0.083, 0) | 2.5011 | 2.5714 | 2.7618 | 4.7946 | 5.3374 | 5.5149 |
| (0.062, 0.083, 0) | 2.5062 | 2.5785 | 2.7609 | 4.7881 | 5.3455 | 5.5191 |
| (0.062, 0, −0.125) | 2.5006 | 2.5861 | 2.7583 | 4.7820 | 5.3408 | 5.5114 |
| (0.062, 0.083, −0.125) | 2.4994 | 2.5873 | 2.7574 | 4.7911 | 5.3457 | 5.5104 |
| (0.125, 0, 0.125) | 2.4996 | 2.5724 | 2.7574 | 4.8862 | 5.3357 | 5.5414 |
| (0.125, −0.083, 0.125) | 2.4895 | 2.5659 | 2.7573 | 4.9045 | 5.3282 | 5.5350 |
| (0, 0.083, 0.125) | 2.5171 | 2.5866 | 2.7572 | 4.7809 | 5.3417 | 5.5173 |
| (0.062, 0.083, 0.125) | 2.5188 | 2.5838 | 2.7563 | 4.8147 | 5.3428 | 5.5288 |
| (0.062, −0.083, 0.25) | 2.5031 | 2.5894 | 2.7563 | 4.8334 | 5.3332 | 5.5241 |
| (0.062, −0.167, 0.125) | 2.4950 | 2.5716 | 2.7561 | 4.8608 | 5.3344 | 5.5150 |
| (0.125, 0, 0) | 2.4907 | 2.5744 | 2.7560 | 4.8681 | 5.3392 | 5.5292 |
| (0, 0.167, −0.125) | 2.5016 | 2.5829 | 2.7555 | 4.8192 | 5.3446 | 5.5084 |
| (0, 0.083, −0.25) | 2.5008 | 2.6003 | 2.7543 | 4.7923 | 5.3391 | 5.5114 |
| (0, 0.167, 0) | 2.5170 | 2.5786 | 2.7534 | 4.8259 | 5.3453 | 5.5144 |
| (0.062, 0, 0.25) | 2.5128 | 2.5969 | 2.7534 | 4.8239 | 5.3368 | 5.5299 |
| (0.125, −0.083, 0) | 2.4877 | 2.5713 | 2.7526 | 4.8979 | 5.3313 | 5.5255 |
| (0.062, −0.167, 0.25) | 2.4940 | 2.5857 | 2.7525 | 4.8839 | 5.3306 | 5.5191 |
| (0.125, 0.083, 0) | 2.4968 | 2.5814 | 2.7522 | 4.8816 | 5.3486 | 5.5354 |
| (0, 0, 0.25) | 2.5075 | 2.6063 | 2.7518 | 4.7856 | 5.3396 | 5.5172 |
| (0.062, −0.083, −0.125) | 2.5053 | 2.5896 | 2.7518 | 4.8192 | 5.3381 | 5.5148 |
| (0.062, −0.167, 0) | 2.5091 | 2.5735 | 2.7513 | 4.8666 | 5.3369 | 5.5145 |
| (0, 0.167, −0.25) | 2.4957 | 2.5986 | 2.7500 | 4.8417 | 5.3407 | 5.5069 |
| (0.062, 0.167, 0) | 2.5138 | 2.5857 | 2.7498 | 4.8529 | 5.3516 | 5.5239 |
| (0.125, 0, 0.25) | 2.5090 | 2.5851 | 2.7497 | 4.9248 | 5.3317 | 5.5514 |
| (0.125, −0.167, 0.25) | 2.4886 | 2.5710 | 2.7494 | 4.9853 | 5.3185 | 5.5399 |
| (0.062, 0.167, −0.125) | 2.5005 | 2.5927 | 2.7493 | 4.8447 | 5.3536 | 5.5116 |
| (0.062, 0.083, −0.25) | 2.4939 | 2.6067 | 2.7463 | 4.8226 | 5.3429 | 5.5077 |
| (0.125, 0, −0.125) | 2.4878 | 2.5892 | 2.7463 | 4.8814 | 5.3403 | 5.5184 |
| (0.125, 0.083, −0.125) | 2.4897 | 2.5915 | 2.7458 | 4.8831 | 5.3510 | 5.5202 |
| (0.062, 0, −0.25) | 2.4960 | 2.6115 | 2.7441 | 4.8206 | 5.3393 | 5.5132 |
| (0, 0.167, 0.125) | 2.5263 | 2.5935 | 2.7439 | 4.8582 | 5.3428 | 5.5218 |
| (0.062, −0.25, 0.25) | 2.4874 | 2.5867 | 2.7430 | 4.9689 | 5.3325 | 5.5130 |
| (0.125, −0.167, 0) | 2.4919 | 2.5730 | 2.7428 | 4.9686 | 5.3264 | 5.5224 |
| (0, 0.083, 0.25) | 2.5142 | 2.6146 | 2.7426 | 4.8223 | 5.3400 | 5.5233 |
| (0.188, 0, 0) | 2.4763 | 2.5751 | 2.7426 | 5.0032 | 5.3403 | 5.5515 |
| (0.125, 0.167, 0) | 2.5029 | 2.5900 | 2.7421 | 4.9344 | 5.3579 | 5.5440 |
| (0, 0.25, −0.125) | 2.5045 | 2.5886 | 2.7421 | 4.9166 | 5.3519 | 5.5058 |
| (0.062, 0.167, −0.25) | 2.4934 | 2.6069 | 2.7419 | 4.8661 | 5.3500 | 5.5046 |
| (0, 0.25, −0.25) | 2.4921 | 2.6016 | 2.7399 | 4.9273 | 5.3477 | 5.5021 |
| (0.062, −0.167, −0.125) | 2.5118 | 2.5966 | 2.7392 | 4.8985 | 5.3370 | 5.5177 |
| (0.188, −0.083, 0) | 2.4727 | 2.5726 | 2.7385 | 5.0370 | 5.3268 | 5.5437 |
| (0, 0.083, −0.375) | 2.4960 | 2.6270 | 2.7384 | 4.8338 | 5.3370 | 5.5181 |
| (0, 0.25, 0) | 2.5270 | 2.5845 | 2.7377 | 4.9333 | 5.3497 | 5.5137 |
| (0, 0.167, −0.375) | 2.4899 | 2.6210 | 2.7372 | 4.8808 | 5.3358 | 5.5123 |
| (0.062, 0, 0.375) | 2.5088 | 2.6250 | 2.7365 | 4.8623 | 5.3354 | 5.5338 |
| (0.062, −0.25, 0) | 2.5202 | 2.5787 | 2.7361 | 4.9745 | 5.3394 | 5.5102 |
| (0.062, 0.25, −0.125) | 2.5019 | 2.6004 | 2.7360 | 4.9346 | 5.3645 | 5.5132 |
| (0.062, −0.083, −0.25) | 2.4996 | 2.6192 | 2.7355 | 4.8607 | 5.3372 | 5.5199 |
| (0, 0, 0.375) | 2.5012 | 2.6351 | 2.7342 | 4.8250 | 5.3385 | 5.5232 |
| (0.25, 0, 0.25) | 2.4787 | 2.5656 | 2.7319 | 5.1787 | 5.3307 | 5.5875 |
| (0.188, 0.083, −0.125) | 2.4747 | 2.5925 | 2.7311 | 5.0055 | 5.3611 | 5.5417 |
| (0, 0.25, −0.375) | 2.4847 | 2.6192 | 2.7309 | 4.9595 | 5.3388 | 5.5057 |
| (0.25, −0.167, 0.25) | 2.4728 | 2.5514 | 2.7306 | 5.2343 | 5.3029 | 5.5744 |
| (0.125, 0, −0.25) | 2.4827 | 2.6128 | 2.7305 | 4.9200 | 5.3377 | 5.5154 |
| (0.062, 0.083, −0.375) | 2.4882 | 2.6305 | 2.7304 | 4.8648 | 5.3383 | 5.5152 |
| (0.188, 0, −0.125) | 2.4723 | 2.5909 | 2.7299 | 5.0157 | 5.3438 | 5.5351 |
| (0.125, 0.167, −0.25) | 2.4853 | 2.6099 | 2.7297 | 4.9444 | 5.3623 | 5.5114 |
| (0.062, 0.167, −0.375) | 2.4857 | 2.6255 | 2.7290 | 4.9054 | 5.3421 | 5.5086 |
| (0, 0.167, 0.25) | 2.5188 | 2.6224 | 2.7289 | 4.8974 | 5.3383 | 5.5270 |
| (0.125, −0.333, 0.25) | 2.4932 | 2.5752 | 2.7287 | 5.1517 | 5.3288 | 5.5199 |
| (0.125, 0.167, 0.25) | 2.5260 | 2.6010 | 2.7278 | 5.0059 | 5.3379 | 5.5621 |
| (0.062, 0.083, 0.375) | 2.5134 | 2.6323 | 2.7275 | 4.8880 | 5.3359 | 5.5361 |
| (0.25, 0, 0) | 2.4621 | 2.5749 | 2.7272 | 5.1258 | 5.3478 | 5.5798 |
| (0.062, 0, −0.375) | 2.4920 | 2.6377 | 2.7270 | 4.8608 | 5.3370 | 5.5222 |
| (0, 0.333, −0.25) | 2.4890 | 2.6081 | 2.7266 | 5.0350 | 5.3636 | 5.4912 |
| (0, 0.083, 0.375) | 2.5043 | 2.6419 | 2.7259 | 4.8551 | 5.3378 | 5.5265 |
| (0.062, −0.083, 0.5) | 2.4974 | 2.6408 | 2.7236 | 4.8994 | 5.3329 | 5.5313 |
| (0, 0, 0.5) | 2.4971 | 2.6501 | 2.7233 | 4.8413 | 5.3379 | 5.5257 |
| (0.062, 0.25, −0.375) | 2.4851 | 2.6248 | 2.7231 | 4.9760 | 5.3524 | 5.5023 |
| (0, 0.083, 0.5) | 2.4954 | 2.6476 | 2.7230 | 4.8599 | 5.3364 | 5.5247 |
| (0.125, −0.167, 0.5) | 2.4921 | 2.6172 | 2.7222 | 5.0553 | 5.3181 | 5.5459 |
| (0.062, 0, 0.5) | 2.4999 | 2.6453 | 2.7219 | 4.8779 | 5.3355 | 5.5310 |
| (0.25, 0.167, 0) | 2.4653 | 2.5857 | 2.7214 | 5.1300 | 5.3813 | 5.6025 |
| (0, 0.167, 0.5) | 2.4898 | 2.6420 | 2.7211 | 4.9136 | 5.3329 | 5.5213 |
| (0, 0.333, 0) | 2.5357 | 2.5900 | 2.7210 | 5.0613 | 5.3555 | 5.5026 |
| (0.125, 0, 0.5) | 2.5000 | 2.6322 | 2.7173 | 4.9788 | 5.3291 | 5.5437 |
| (0.125, −0.333, 0.5) | 2.4769 | 2.6100 | 2.7153 | 5.1992 | 5.3168 | 5.5378 |
| (0.25, 0.167, 0.25) | 2.4893 | 2.5818 | 2.7145 | 5.1895 | 5.3617 | 5.5954 |
| (0.25, −0.333, 0.25) | 2.4808 | 2.5553 | 2.7140 | 5.2536 | 5.3697 | 5.5628 |
| (0.125, −0.333, 0) | 2.5116 | 2.5858 | 2.7137 | 5.1836 | 5.3380 | 5.4988 |
| (0.125, 0.333, 0) | 2.5125 | 2.6018 | 2.7132 | 5.1120 | 5.3750 | 5.5553 |
| (0.25, −0.167, 0) | 2.4640 | 2.5771 | 2.7121 | 5.2185 | 5.3194 | 5.5574 |
| (0, 0.333, 0.5) | 2.4742 | 2.6352 | 2.7114 | 5.0879 | 5.3371 | 5.5035 |
| (0.25, −0.167, 0.5) | 2.4783 | 2.5785 | 2.7114 | 5.2859 | 5.3249 | 5.5660 |
| (0.125, −0.167, −0.25) | 2.4855 | 2.6269 | 2.7111 | 5.0418 | 5.3264 | 5.5271 |
| (0.125, 0.333, −0.25) | 2.4812 | 2.6218 | 2.7107 | 5.0830 | 5.4070 | 5.5166 |
| (0.125, 0.167, 0.5) | 2.5015 | 2.6296 | 2.7098 | 5.0192 | 5.3389 | 5.5279 |
| (0.25, −0.333, 0.5) | 2.4703 | 2.5729 | 2.7096 | 5.2584 | 5.4068 | 5.5730 |
| (0.375, 0, 0.25) | 2.4518 | 2.5593 | 2.7083 | 5.2488 | 5.3737 | 5.5991 |
| (0.375, −0.167, 0.25) | 2.4606 | 2.5464 | 2.7073 | 5.2505 | 5.3797 | 5.5884 |
| (0.125, 0.5, 0.25) | 2.5189 | 2.5897 | 2.7068 | 5.2312 | 5.4295 | 5.4665 |
| (0.125, 0.333, 0.25) | 2.5321 | 2.6006 | 2.7057 | 5.1635 | 5.3504 | 5.5460 |
| (0.125, 0.5, 0.5) | 2.4785 | 2.6177 | 2.7046 | 5.2074 | 5.4338 | 5.4959 |
| (0.25, 0.167, −0.25) | 2.4566 | 2.5997 | 2.7042 | 5.1275 | 5.4101 | 5.5686 |
| (0, 0.5, 0.5) | 2.4685 | 2.6363 | 2.7041 | 5.1889 | 5.4202 | 5.4357 |
| (0.125, 0.333, 0.5) | 2.4925 | 2.6230 | 2.7036 | 5.1296 | 5.3875 | 5.5068 |
| (0, 0.333, 0.25) | 2.5158 | 2.6298 | 2.7030 | 5.1167 | 5.3279 | 5.5142 |
| (0, 0.5, 0) | 2.5443 | 2.5950 | 2.7029 | 5.2385 | 5.3774 | 5.4405 |
| (0.25, 0, 0.5) | 2.4802 | 2.5972 | 2.7027 | 5.2298 | 5.3359 | 5.5651 |
| (0.25, 0.5, 0.5) | 2.4657 | 2.5817 | 2.7027 | 5.2171 | 5.4639 | 5.5915 |
| (0, 0.5, 0.25) | 2.4967 | 2.6234 | 2.7026 | 5.2094 | 5.3967 | 5.4446 |
| (0.25, 0.333, 0) | 2.4647 | 2.5973 | 2.7003 | 5.1939 | 5.4109 | 5.6023 |
| (0.375, 0, 0) | 2.4459 | 2.5710 | 2.7000 | 5.2253 | 5.3695 | 5.5977 |
| (0.375, −0.333, 0.5) | 2.4550 | 2.5513 | 2.6997 | 5.2349 | 5.4556 | 5.5769 |
| (0.25, 0.333, −0.25) | 2.4421 | 2.6038 | 2.6994 | 5.1654 | 5.4463 | 5.5928 |
| (0.375, 0.167, 0) | 2.4297 | 2.5773 | 2.6993 | 5.2094 | 5.3979 | 5.6017 |
| (0.25, 0.5, 0.25) | 2.4954 | 2.5678 | 2.6982 | 5.2315 | 5.4607 | 5.5436 |
| (0.375, 0.5, 0.5) | 2.4413 | 2.5545 | 2.6978 | 5.2112 | 5.4692 | 5.5966 |
| (0.25, 0.333, 0.5) | 2.4793 | 2.5876 | 2.6977 | 5.1857 | 5.4624 | 5.5624 |
| (0.375, −0.167, 0.5) | 2.4595 | 2.5578 | 2.6977 | 5.2579 | 5.4243 | 5.5733 |
| (0.125, 0.5, 0) | 2.5187 | 2.5989 | 2.6975 | 5.2489 | 5.4109 | 5.4960 |
| (0.25, 0.333, 0.25) | 2.4983 | 2.5807 | 2.6975 | 5.2155 | 5.4206 | 5.5708 |
| (0.375, −0.333, 0.25) | 2.4564 | 2.5507 | 2.6965 | 5.2339 | 5.4216 | 5.5860 |
| (0.25, 0.167, 0.5) | 2.4870 | 2.5967 | 2.6960 | 5.1862 | 5.3953 | 5.5539 |
| (0.375, 0.167, 0.25) | 2.4417 | 2.5768 | 2.6956 | 5.2328 | 5.4060 | 5.6025 |
| (0.25, 0, −0.25) | 2.4594 | 2.6078 | 2.6955 | 5.1686 | 5.3604 | 5.5490 |
| (0.5, 0.5, 0.5) | 2.4145 | 2.5440 | 2.6949 | 5.2079 | 5.4665 | 5.5928 |
| (0.375, 0.333, 0.5) | 2.4464 | 2.5589 | 2.6942 | 5.2012 | 5.4672 | 5.6001 |
| (0.5, 0.333, 0.5) | 2.4291 | 2.5463 | 2.6939 | 5.2143 | 5.4604 | 5.5853 |
| (0.375, 0.333, −0.25) | 2.4130 | 2.5767 | 2.6926 | 5.1981 | 5.4494 | 5.5976 |
| (0.5, 0.167, −0.25) | 2.4424 | 2.5538 | 2.6926 | 5.2263 | 5.4084 | 5.5923 |
| (0.125, 0.5, −0.25) | 2.4716 | 2.6311 | 2.6917 | 5.2192 | 5.4352 | 5.4961 |
| (0.375, 0.167, −0.25) | 2.4396 | 2.5749 | 2.6916 | 5.1983 | 5.4240 | 5.5978 |
| (0.125, −0.333, −0.25) | 2.4799 | 2.6324 | 2.6915 | 5.2343 | 5.3268 | 5.5113 |
| (0.375, 0, 0.5) | 2.4581 | 2.5728 | 2.6902 | 5.2570 | 5.4048 | 5.5889 |
| (0.5, 0.167, 0.5) | 2.4434 | 2.5571 | 2.6897 | 5.2347 | 5.4328 | 5.5856 |
| (0.25, −0.333, 0) | 2.4757 | 2.5900 | 2.6895 | 5.2642 | 5.4093 | 5.5363 |
| (0.5, 0, 0) | 2.4409 | 2.5675 | 2.6891 | 5.2377 | 5.3728 | 5.6009 |
| (0.5, 0.333, −0.25) | 2.4218 | 2.5572 | 2.6890 | 5.2146 | 5.4362 | 5.5928 |
| (0.375, 0.167, 0.5) | 2.4582 | 2.5696 | 2.6889 | 5.2208 | 5.4361 | 5.5982 |
| (0.25, 0.5, −0.25) | 2.4386 | 2.6079 | 2.6883 | 5.2265 | 5.4660 | 5.5930 |
| (0.375, 0.5, 0.25) | 2.4499 | 2.5642 | 2.6876 | 5.2176 | 5.4619 | 5.5833 |
| (0.5, 0, 0.25) | 2.4442 | 2.5685 | 2.6872 | 5.2443 | 5.3903 | 5.5967 |
| (0.5, 0, 0.5) | 2.4491 | 2.5671 | 2.6860 | 5.2515 | 5.4100 | 5.5915 |
| (0.375, 0.333, 0.25) | 2.4441 | 2.5778 | 2.6856 | 5.2176 | 5.4527 | 5.5885 |
| (0.375, 0.5, −0.25) | 2.4265 | 2.5855 | 2.6843 | 5.2190 | 5.4678 | 5.5889 |
| (0.375, −0.167, 0) | 2.4503 | 2.5792 | 2.6840 | 5.2497 | 5.3733 | 5.5849 |
| (0.375, 0.333, 0) | 2.4165 | 2.5931 | 2.6835 | 5.2154 | 5.4321 | 5.5950 |
| (0.25, 0.5, 0) | 2.4733 | 2.5998 | 2.6832 | 5.2432 | 5.4518 | 5.5692 |
| (0.5, 0.5, 0.25) | 2.4060 | 2.5699 | 2.6825 | 5.2130 | 5.4604 | 5.5893 |
| (0.5, 0.167, 0) | 2.4310 | 2.5764 | 2.6816 | 5.2332 | 5.3903 | 5.5969 |
| (0.25, −0.167, −0.25) | 2.4618 | 2.6183 | 2.6803 | 5.2734 | 5.3505 | 5.5456 |
| (0.25, −0.333, −0.25) | 2.4610 | 2.6126 | 2.6792 | 5.2683 | 5.4634 | 5.5474 |
| (0.375, 0, −0.25) | 2.4499 | 2.5895 | 2.6780 | 5.2347 | 5.3956 | 5.5941 |
| (0.5, 0.167, 0.25) | 2.4295 | 2.5842 | 2.6765 | 5.2412 | 5.4132 | 5.5907 |
| (0.5, 0.333, 0.25) | 2.4133 | 2.5822 | 2.6760 | 5.2226 | 5.4556 | 5.5811 |
| (0.375, −0.333, −0.25) | 2.4435 | 2.5946 | 2.6725 | 5.2418 | 5.4685 | 5.5646 |
| (0.375, −0.333, 0) | 2.4481 | 2.5943 | 2.6677 | 5.2403 | 5.4330 | 5.5682 |
| (0.5, 0.333, 0) | 2.4117 | 2.5939 | 2.6676 | 5.2232 | 5.4315 | 5.5856 |
| (0.375, 0.5, 0) | 2.4366 | 2.6023 | 2.6674 | 5.2258 | 5.4612 | 5.5721 |
| (0.375, −0.167, −0.25) | 2.4475 | 2.6009 | 2.6659 | 5.2583 | 5.4166 | 5.5747 |
| (0.5, 0.5, 0) | 2.4022 | 2.6032 | 2.6607 | 5.2179 | 5.4575 | 5.5758 |

BoltzTraP2 returned 2.7686 eV for the valence band's top and 4.7306 eV for the conduction band's bottom. Their difference is a gap of 1.962 eV, against 1.923 eV in the run that relaxed the cell, which had rVV10 and other settings. A semilocal gap is too narrow, and a hybrid functional widens it by mixing in exact exchange. In separate runs in our DFT code, the dielectric-dependent hybrid of r²SCAN made this state's gap 2.469 eV wider than r²SCAN did, so for transport the two sides were moved that much further apart. That matters only for carriers that heat excites across it, and leaves the masses as they are.

A series can swing between its points, so 24 further k-points beside the edges were calculated and kept out of the fit:

| k | V1 calculated | V1 fitted | C1 calculated | C1 fitted |
| --- | --- | --- | --- | --- |
| (−0.009, −0.012, 0.007) | 2.7684 | 2.7684 | 4.7318 | 4.7318 |
| (−0.007, 0.045, −0.039) | 2.7676 | 2.7676 | 4.7381 | 4.7381 |
| (0.024, −0.031, −0.024) | 2.7670 | 2.7670 | 4.7413 | 4.7413 |
| (0.044, 0.106, −0.102) | 2.7592 | 2.7592 | 4.7832 | 4.7832 |
| (−0.009, −0.012, 0.257) | 2.7510 | 2.7509 | 4.7868 | 4.7868 |
| (−0.007, 0.045, 0.211) | 2.7522 | 2.7522 | 4.7871 | 4.7872 |
| (0.024, −0.031, 0.226) | 2.7576 | 2.7576 | 4.7813 | 4.7814 |
| (0.044, 0.106, 0.148) | 2.7521 | 2.7521 | 4.8210 | 4.8209 |
| (−0.009, −0.012, −0.493) | 2.7233 | 2.7233 | 4.8424 | 4.8424 |
| (−0.007, 0.045, 0.461) | 2.7228 | 2.7228 | 4.8477 | 4.8478 |
| (0.024, −0.031, 0.476) | 2.7251 | 2.7249 | 4.8483 | 4.8485 |
| (0.044, 0.106, 0.398) | 2.7223 | 2.7227 | 4.8874 | 4.8875 |
| (−0.009, 0.155, 0.007) | 2.7550 | 2.7551 | 4.8159 | 4.8159 |
| (−0.007, 0.212, −0.039) | 2.7473 | 2.7473 | 4.8746 | 4.8743 |
| (0.024, 0.136, −0.024) | 2.7581 | 2.7581 | 4.7949 | 4.7949 |
| (0.044, 0.273, −0.102) | 2.7338 | 2.7339 | 4.9553 | 4.9555 |
| (−0.009, 0.155, −0.243) | 2.7522 | 2.7523 | 4.8320 | 4.8320 |
| (−0.007, 0.212, −0.289) | 2.7430 | 2.7431 | 4.8956 | 4.8953 |
| (0.024, 0.136, −0.274) | 2.7476 | 2.7476 | 4.8284 | 4.8283 |
| (0.044, 0.273, −0.352) | 2.7253 | 2.7252 | 4.9830 | 4.9829 |
| (0.116, −0.012, 0.007) | 2.7579 | 2.7579 | 4.8525 | 4.8525 |
| (0.119, 0.045, −0.039) | 2.7544 | 2.7544 | 4.8565 | 4.8565 |
| (0.149, −0.031, −0.024) | 2.7490 | 2.7490 | 4.9256 | 4.9252 |
| (0.169, 0.106, −0.102) | 2.7365 | 2.7365 | 4.9718 | 4.9721 |

Over all the bands, weighted by how near each level is to its edge, the root mean square miss is 0.2 meV. The series doesn't overshoot the calculated edges.

### Valleys and band edges

A valley is a minimum of a band's distance from the gap. Minima with a barrier of under 15 meV between them count as one valley, which is placed at a point of symmetry if it holds one, and its depth is that of its lowest point. These lie within 0.3 eV of their edge. Copies are those that symmetry makes, less any that are joined in that way, and more copies or bands hold more carriers at the same energy.

| Carriers | k | Depth (eV) | Copies | Bands |
| --- | --- | --- | --- | --- |
| holes | (0, 0, 0) | 0.000 | 1 | 1 |
| holes | (0, 0, 0.5) | 0.119 | 1 | 1 |
| holes | (0, 0.5, 0) | 0.224 | 1 | 1 |
| holes | (0, 0.5, 0) | 0.293 | 1 | 1 |
| electrons | (0, 0, 0) | 0.000 | 1 | 1 |

The highest valence band is 0.11 eV wide among the calculated points, and the lowest conduction band 0.56 eV.

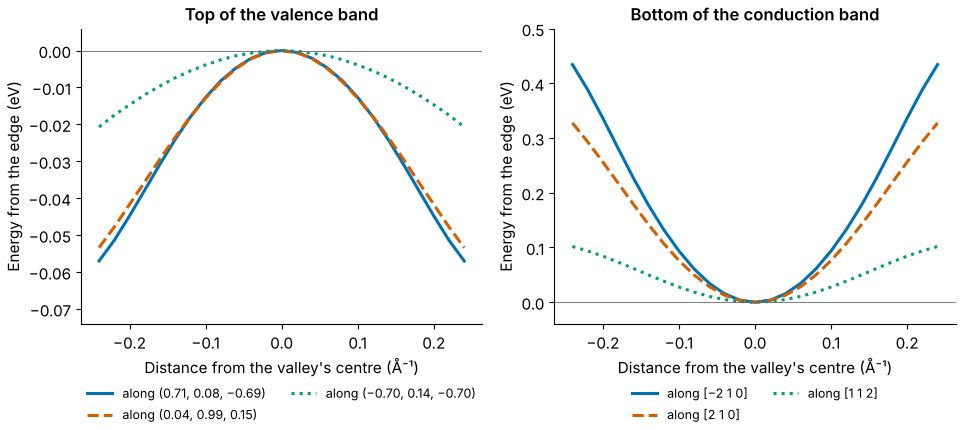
The interpolated bands of In3Ag3N4O16 (S4) near each edge, in r²SCAN, along the three principal axes of that side's conductivity. Thick lines are the band at the edge, and thin ones any of the next three that come into view. The two panels have their own scales.

The band at the holes' edge, in eV from that edge, through k = (0, 0, 0):

| Distance (Å⁻¹) | Along (0.71, 0.08, −0.69) | Along (0.04, 0.99, 0.15) | Along (−0.70, 0.14, −0.70) |
| --- | --- | --- | --- |
| −0.24 | −0.0570 | −0.0534 | −0.0207 |
| −0.22 | −0.0514 | −0.0478 | −0.0175 |
| −0.20 | −0.0448 | −0.0417 | −0.0147 |
| −0.18 | −0.0378 | −0.0356 | −0.0120 |
| −0.16 | −0.0308 | −0.0294 | −0.0096 |
| −0.14 | −0.0241 | −0.0235 | −0.0074 |
| −0.12 | −0.0180 | −0.0179 | −0.0055 |
| −0.10 | −0.0127 | −0.0129 | −0.0039 |
| −0.08 | −0.0082 | −0.0085 | −0.0025 |
| −0.06 | −0.0047 | −0.0049 | −0.0014 |
| −0.04 | −0.0021 | −0.0022 | −0.0007 |
| −0.02 | −0.0005 | −0.0006 | −0.0002 |
| 0.00 | 0.0000 | 0.0000 | 0.0000 |
| 0.02 | −0.0005 | −0.0006 | −0.0002 |
| 0.04 | −0.0021 | −0.0022 | −0.0007 |
| 0.06 | −0.0047 | −0.0049 | −0.0014 |
| 0.08 | −0.0082 | −0.0085 | −0.0025 |
| 0.10 | −0.0127 | −0.0129 | −0.0039 |
| 0.12 | −0.0180 | −0.0179 | −0.0055 |
| 0.14 | −0.0241 | −0.0235 | −0.0074 |
| 0.16 | −0.0308 | −0.0294 | −0.0096 |
| 0.18 | −0.0378 | −0.0356 | −0.0120 |
| 0.20 | −0.0448 | −0.0417 | −0.0147 |
| 0.22 | −0.0514 | −0.0478 | −0.0175 |
| 0.24 | −0.0570 | −0.0534 | −0.0207 |

Its rise is its mean move away from the gap at ±0.04 Å⁻¹, and a parabola has m/mₑ = 3.81 eV Å² × k² over that rise. These masses are the fitted series' at this one point, and the next section's average over all the warm carriers.

| Along | Rise (meV) | Mass (mₑ) |
| --- | --- | --- |
| (0.71, 0.08, −0.69) | 2.10 | 2.9 |
| (0.04, 0.99, 0.15) | 2.20 | 2.8 |
| (−0.70, 0.14, −0.70) | 0.70 | 8.7 |

The band at the electrons' edge, in eV from that edge, through k = (0, 0, 0):

| Distance (Å⁻¹) | Along [−2 1 0] | Along [2 1 0] | Along [1 1 2] |
| --- | --- | --- | --- |
| −0.24 | 0.4344 | 0.3276 | 0.1018 |
| −0.22 | 0.3886 | 0.2933 | 0.0938 |
| −0.20 | 0.3364 | 0.2563 | 0.0842 |
| −0.18 | 0.2814 | 0.2178 | 0.0734 |
| −0.16 | 0.2274 | 0.1793 | 0.0618 |
| −0.14 | 0.1774 | 0.1420 | 0.0500 |
| −0.12 | 0.1327 | 0.1073 | 0.0385 |
| −0.10 | 0.0937 | 0.0763 | 0.0278 |
| −0.08 | 0.0608 | 0.0498 | 0.0184 |
| −0.06 | 0.0345 | 0.0284 | 0.0106 |
| −0.04 | 0.0154 | 0.0128 | 0.0048 |
| −0.02 | 0.0039 | 0.0032 | 0.0012 |
| 0.00 | 0.0000 | 0.0000 | 0.0000 |
| 0.02 | 0.0039 | 0.0032 | 0.0012 |
| 0.04 | 0.0154 | 0.0128 | 0.0048 |
| 0.06 | 0.0345 | 0.0284 | 0.0106 |
| 0.08 | 0.0608 | 0.0498 | 0.0184 |
| 0.10 | 0.0937 | 0.0763 | 0.0278 |
| 0.12 | 0.1327 | 0.1073 | 0.0385 |
| 0.14 | 0.1774 | 0.1420 | 0.0500 |
| 0.16 | 0.2274 | 0.1793 | 0.0618 |
| 0.18 | 0.2814 | 0.2178 | 0.0734 |
| 0.20 | 0.3364 | 0.2563 | 0.0842 |
| 0.22 | 0.3886 | 0.2933 | 0.0938 |
| 0.24 | 0.4344 | 0.3276 | 0.1018 |

Its rises and masses are found in the same way.

| Along | Rise (meV) | Mass (mₑ) |
| --- | --- | --- |
| [−2 1 0] | 15.40 | 0.40 |
| [2 1 0] | 12.80 | 0.48 |
| [1 1 2] | 4.80 | 1.3 |

### Effective masses

The mass that counts for conduction averages over every valley and band that the carriers occupy. With one time τ between collisions, σ = ne²τ/m, so the calculated σ/τ and n give the tensor 1/m without any knowledge of τ.

For holes at 300 K, BoltzTraP2 returned these densities and conductivities, with σ/τ in 10¹⁶ S/(m s):

| Fermi level into the band (eV) | Holes per cm³ | xx | xy | xz | yy | yz | zz |
| --- | --- | --- | --- | --- | --- | --- | --- |
| −0.270 | 1.11×10¹⁶ | 0.0026 | 0.0002 | −0.0013 | 0.0032 | 0.0002 | 0.0026 |
| −0.250 | 2.41×10¹⁶ | 0.0057 | 0.0005 | −0.0029 | 0.0070 | 0.0003 | 0.0057 |
| −0.230 | 5.22×10¹⁶ | 0.0124 | 0.0011 | −0.0063 | 0.0151 | 0.0007 | 0.0123 |
| −0.210 | 1.13×10¹⁷ | 0.0270 | 0.0024 | −0.0137 | 0.0327 | 0.0015 | 0.0267 |
| −0.190 | 2.45×10¹⁷ | 0.0584 | 0.0052 | −0.0297 | 0.0708 | 0.0033 | 0.0578 |
| −0.170 | 5.31×10¹⁷ | 0.1266 | 0.0112 | −0.0644 | 0.1534 | 0.0072 | 0.1252 |
| −0.150 | 1.15×10¹⁸ | 0.2743 | 0.0242 | −0.1396 | 0.3321 | 0.0155 | 0.2711 |
| −0.130 | 2.49×10¹⁸ | 0.5935 | 0.0523 | −0.3019 | 0.7185 | 0.0336 | 0.5866 |
| −0.110 | 5.39×10¹⁸ | 1.2815 | 0.1128 | −0.6519 | 1.5507 | 0.0725 | 1.2667 |
| −0.090 | 1.16×10¹⁹ | 2.7549 | 0.2420 | −1.4010 | 3.3301 | 0.1557 | 2.7233 |
| −0.070 | 2.50×10¹⁹ | 5.8669 | 0.5131 | −2.9820 | 7.0760 | 0.3305 | 5.8007 |
| −0.050 | 5.31×10¹⁹ | 12.2553 | 1.0621 | −6.2215 | 14.7109 | 0.6857 | 12.1216 |

Between those rows, the 1.0×10¹⁷ holes per cm³ of a net doping of 10¹⁷ have this σ/τ, in the same unit:

```
    0.023835     0.002102    -0.012127
    0.002102     0.028867     0.001351
   -0.012127     0.001351     0.023557
```

Dividing by ne²/mₑ = 0.2818, also in that unit, gives 1/m in 1/mₑ:

```
    0.08458     0.00746    -0.04304
    0.00746     0.10244     0.00479
   -0.04304     0.00479     0.08360
```

Its principal masses are 7.9 along (0.71, 0.08, −0.70), 9.7 along (0.04, 0.99, 0.15) and 25 along (0.70, −0.14, 0.70). The conductivity mass of grains side by side is their harmonic mean, 11.1 mₑ. The Fermi level lies 0.213 eV from the edge, inside the gap, where one parabolic band of free electrons would hold 6.58×10¹⁵ per cm³. The density-of-states mass is therefore (1.00×10¹⁷/6.58×10¹⁵)^(2/3) = 6.14 mₑ.

With four different tenths of the k-points left out of the fit, though never the two at the edges, the conductivity mass is 11.08, 11.11, 11.15 and 11.14. Its largest change, 0.063 mₑ, is taken as the error from the sampling.

For electrons at 300 K, BoltzTraP2 returned these densities and conductivities, with σ/τ in 10¹⁶ S/(m s):

| Fermi level into the band (eV) | Electrons per cm³ | xx | xy | xz | yy | yz | zz |
| --- | --- | --- | --- | --- | --- | --- | --- |
| −0.180 | 1.29×10¹⁶ | 0.0783 | −0.0082 | −0.0030 | 0.0797 | 0.0009 | 0.0208 |
| −0.160 | 2.79×10¹⁶ | 0.1697 | −0.0178 | −0.0066 | 0.1726 | 0.0020 | 0.0452 |
| −0.140 | 6.03×10¹⁶ | 0.3674 | −0.0386 | −0.0143 | 0.3739 | 0.0044 | 0.0978 |
| −0.120 | 1.31×10¹⁷ | 0.7951 | −0.0836 | −0.0309 | 0.8091 | 0.0094 | 0.2116 |
| −0.100 | 2.82×10¹⁷ | 1.7168 | −0.1805 | −0.0666 | 1.7472 | 0.0204 | 0.4566 |
| −0.080 | 6.06×10¹⁷ | 3.6911 | −0.3883 | −0.1430 | 3.7565 | 0.0438 | 0.9802 |
| −0.060 | 1.29×10¹⁸ | 7.8640 | −0.8280 | −0.3040 | 8.0037 | 0.0931 | 2.0819 |
| −0.040 | 2.71×10¹⁸ | 16.4536 | −1.7359 | −0.6332 | 16.7476 | 0.1941 | 4.3283 |
| −0.020 | 5.49×10¹⁸ | 33.2934 | −3.5261 | −1.2693 | 33.8944 | 0.3896 | 8.6484 |
| 0.000 | 1.06×10¹⁹ | 63.8212 | −6.8063 | −2.3909 | 64.9919 | 0.7356 | 16.1963 |
| +0.020 | 1.90×10¹⁹ | 113.7280 | −12.2645 | −4.1338 | 115.8560 | 1.2758 | 27.7489 |
| +0.040 | 3.15×10¹⁹ | 186.9330 | −20.4856 | −6.4815 | 190.5060 | 2.0094 | 42.9487 |
| +0.060 | 4.86×10¹⁹ | 284.8870 | −31.8883 | −9.2285 | 290.4630 | 2.8819 | 60.1581 |
| +0.080 | 7.05×10¹⁹ | 407.2630 | −46.8016 | −12.0443 | 415.5230 | 3.8128 | 77.0527 |
| +0.100 | 9.71×10¹⁹ | 552.2520 | −65.5234 | −14.5925 | 564.1120 | 4.7366 | 91.5021 |

Between those rows, the 1.0×10¹⁷ electrons per cm³ of a net doping of 10¹⁷ have this σ/τ, in the same unit:

```
    0.6089    -0.0640    -0.0236
   -0.0640     0.6197     0.0072
   -0.0236     0.0072     0.1621
```

Dividing by ne²/mₑ = 0.2818, also in that unit, gives 1/m in 1/mₑ:

```
    2.161    -0.227    -0.084
   -0.227     2.199     0.026
   -0.084     0.026     0.575
```

Its principal masses are 0.41 along [−2 1 0], 0.51 along [2 1 0] and 1.8 along [1 1 2]. The conductivity mass of grains side by side is their harmonic mean, 0.608 mₑ. The Fermi level lies 0.127 eV from the edge, inside the gap, where one parabolic band of free electrons would hold 1.85×10¹⁷ per cm³. The density-of-states mass is therefore (1.00×10¹⁷/1.85×10¹⁷)^(2/3) = 0.664 mₑ.

With four different tenths of the k-points left out of the fit, though never the two at the edges, the conductivity mass is 0.6085, 0.6084, 0.6077 and 0.6081. Its largest change, 6.2×10⁻⁴ mₑ, is taken as the error from the sampling. BoltzTraP2's four fits and sums, for both carriers, took 14 s on 4 CPUs (AMD EPYC).

Hotter carriers reach further from the edge, where a band is no longer a parabola and other valleys begin:

| Carriers | T (K) | Lightest | Middle | Heaviest | Conductivity mass | Density-of-states mass |
| --- | --- | --- | --- | --- | --- | --- |
| holes | 300 | 7.86 | 9.66 | 25.1 | 11.1 | 6.14 |
| holes | 600 | 14.7 | 23.5 | over 30 | 22.9 | 6.17 |
| holes | 900 | 20.0 | over 30 | over 30 | over 30 | 5.83 |
| electrons | 300 | 0.415 | 0.512 | 1.75 | 0.608 | 0.664 |
| electrons | 600 | 0.443 | 0.568 | 2.73 | 0.685 | 0.716 |
| electrons | 900 | 0.505 | 0.679 | 4.05 | 0.811 | 0.763 |

### The undoped crystal

A band holds carriers as N = 2(m kT/2πħ²)^(3/2) levels at its edge would, with m the density-of-states mass above. Heat then excites nᵢ = √(N_c N_v) exp(−E_g/2kT) of each kind. The gap is 1.962 + 2.469 = 4.431 eV, with the correction from the dielectric-dependent hybrid of r²SCAN, and is kept at its value for atoms at rest. Hybrids differ in how much exact exchange they mix in, and so in the gap. In the calculation of this polymorph's optics, HSE06 widens it by 3.121 − 1.923 = 1.198 eV. That would multiply nᵢ at 300 K by exp((2.469 − 1.198) eV/2kT), which is about 4.7×10¹⁰, and shows how uncertain nᵢ is.

| T (K) | N_c (per cm³) | N_v (per cm³) | E_g/2kT | nᵢ (per cm³) | Fermi level above the valence top (eV) |
| --- | --- | --- | --- | --- | --- |
| 300 | 1.36×10¹⁹ | 3.82×10²⁰ | 85.70 | 4.35×10⁻¹⁸ | 2.259 |
| 600 | 4.30×10¹⁹ | 1.09×10²¹ | 42.85 | 53.2 | 2.299 |
| 900 | 8.70×10¹⁹ | 1.83×10²¹ | 28.57 | 1.57×10⁸ | 2.334 |

### The Hall effect

With one kind of carrier alone, a Hall measurement gives n/r in place of the carriers' density n. With one time between collisions, the factor r is 1 for a single parabolic band, and departs from it where bands are warped or where light and heavy carriers conduct together. The sums were taken on a mesh of 99×55×45. For each carrier, S is the sum of v²(−∂f/∂E) along an axis, in 1/mₑ, and A is that of the slopes times the band's curvature in the plane of two axes, in 1/mₑ². For a field along axis 3, r₃ = A₁₂/(S₁S₂), and likewise for the others. None is given where the carriers would have to move along an axis with a mass over 3, since they would hop. A time that changes with energy would raise r. The fit and these sums took 20 s on 16 CPUs (AMD EPYC).

For electrons, axes 1, 2 and 3 lie along [−2 1 0], [2 1 0] and [1 1 2].

| T (K) | Per cm³ | S₁ | S₂ | S₃ | A₂₃ | A₁₃ | A₁₂ | r₁ | r₂ | r₃ |
| --- | --- | --- | --- | --- | --- | --- | --- | --- | --- | --- |
| 300 | 10¹⁷ | 2.410 | 1.953 | 0.5706 | 1.120 | 1.382 | 4.716 | 1.01 | 1.00 | 1.00 |
| 300 | 10¹⁹ | 2.393 | 1.933 | 0.5408 | 1.050 | 1.300 | 4.636 | 1.00 | 1.00 | 1.00 |
| 300 | 10²⁰ | 2.279 | 1.797 | 0.3283 | 0.5733 | 0.7367 | 4.107 | 0.97 | 0.99 | 1.00 |
| 600 | 10¹⁷ | 2.255 | 1.760 | 0.3673 | 0.6620 | 0.8409 | 4.041 | 1.02 | 1.02 | 1.02 |
| 600 | 10¹⁹ | 2.243 | 1.746 | 0.3528 | 0.6294 | 0.8025 | 3.992 | 1.02 | 1.01 | 1.02 |
| 600 | 10²⁰ | 2.148 | 1.625 | 0.2505 | 0.4019 | 0.5333 | 3.594 | 0.99 | 0.99 | 1.03 |
| 900 | 10¹⁷ | 1.979 | 1.473 | 0.2480 | 0.4025 | 0.5288 | 3.238 | 1.10 | 1.08 | 1.11 |
| 900 | 10¹⁹ | 1.966 | 1.460 | 0.2410 | 0.3870 | 0.5103 | 3.199 | 1.10 | 1.08 | 1.11 |
| 900 | 10²⁰ | 1.851 | 1.338 | 0.1888 | 0.2732 | 0.3736 | 2.854 | 1.08 | 1.07 | 1.15 |

### Limits

A mass's error bar is its largest change when a tenth of the k-points is left out of the fit. That covers the sampling alone, and not the functional or the model. Spin–orbit coupling is left out of S4, though heavy elements make up much of a band edge in the run that relaxed the cell, so that side's mass is uncertain. No Boltzmann mobility is given for holes. The holes' conductivity mass is over 3 electron masses, so they would go only about an atomic spacing between collisions, and band transport doesn't describe them. No Boltzmann mobility is given for electrons. It would need the static permittivity and the elastic constants of this cell from DFT. Whether the crystal can be doped is a question for its defects.
